# Simulated properties of Sc5Sb2H21, polymorph S19

The nominal charges in Sc5Sb2H21 are Sc +3, Sb +3 and H -1. A structure search gave the polymorphs and their orderings their names. These logs supplement a report on the compound, whose other calculations supply the inputs that aren't derived here.

## Charges and bonding of Sc5Sb2H21 in polymorph S19

It is one ordered structure, in space group P1.

Bader's analysis divides space at the surfaces across which the electron density has no gradient, so that each nucleus has a basin. The basins were found in the density of all electrons, rebuilt from the projector-augmented waves, with the weights of Yu and Trinkle in critic2. The smooth valence density was then added up in them, since a grid can't resolve the cusps at the nuclei.

The cell has 56 atoms, and these vectors in Å, which fix the axes x, y and z and all fractional coordinates: a₁ = (5.9468, -0.0002, -0.0064); a₂ = (-0.0004, 6.5282, -0.0021); a₃ = (-0.3814, -1.7414, 17.5348). The density is that of r²SCAN+rVV10 in VASP at 600 eV, on a 6×5×2 mesh of k-points, and is tabulated on a grid of 90×96×256 points.

```
       N       E                     dE             d eps       ncg     rms          rms(c)
DAV:   1    -0.415443022951E+03   -0.41544E+03   -0.54578E+01 19544   0.125E+02    0.168E+01
DAV:   2    -0.431830824035E+03   -0.16388E+02   -0.25934E+02 18344   0.122E+02    0.220E+01
DAV:   3    -0.404993534240E+03    0.26837E+02   -0.11455E+02 19760   0.591E+01    0.880E+00
DAV:   4    -0.403616793754E+03    0.13767E+01   -0.69268E+00 20224   0.176E+01    0.690E+00
DAV:   5    -0.401981457387E+03    0.16353E+01   -0.13056E+00 19944   0.137E+01    0.487E+00
DAV:   6    -0.400795986409E+03    0.11855E+01   -0.15305E+00 20216   0.114E+01    0.217E+00
DAV:   7    -0.400685839546E+03    0.11015E+00   -0.71716E-01 20208   0.162E+01    0.961E-01
DAV:   8    -0.400692817329E+03   -0.69778E-02   -0.22356E-01 20224   0.321E+00    0.620E-01
DAV:   9    -0.400726323449E+03   -0.33506E-01   -0.68291E-02 20072   0.507E+00    0.946E-01
DAV:  10    -0.400688783869E+03    0.37540E-01   -0.85397E-02 20048   0.644E+00    0.326E-01
DAV:  11    -0.400693990353E+03   -0.52065E-02   -0.67958E-02 20224   0.358E+00    0.408E-01
DAV:  12    -0.400689747116E+03    0.42432E-02   -0.17979E-02 20224   0.125E+00    0.195E-01
DAV:  13    -0.400688626741E+03    0.11204E-02   -0.70446E-03 18944   0.100E+00    0.549E-02
DAV:  14    -0.400688927736E+03   -0.30100E-03   -0.18767E-03 17280   0.554E-01    0.758E-02
DAV:  15    -0.400688834941E+03    0.92796E-04   -0.97917E-04 16768   0.493E-01    0.475E-02
DAV:  16    -0.400688797151E+03    0.37790E-04   -0.25419E-04 14384   0.235E-01    0.296E-02
DAV:  17    -0.400688785754E+03    0.11397E-04   -0.12696E-04 13656   0.216E-01
   1 F= -.40068879E+03 E0= -.40066472E+03  d E =-.481400E-01
```

This is critic2's table, with the atoms in order of atomic number. Volumes are in bohr³, each of 0.14818 Å³. The last column has the valence electrons in each basin, and the columns cp, ncp and mult, which label the sites, aren't used. Nor are Pop and Lap, the sums of the whole density and its Laplacian, which the cusps spoil.

```
* Integrated atomic properties
# Integrable properties 1 to 4
# Id   cp   ncp   Name  Z   mult     Volume            Pop             Lap          electrons
  1    1    1      H    1   --   6.03882575E+01  1.00254058E+00 -1.62621203E-01  1.00264306E+00
  2    2    2      H    1   --   7.41014470E+01  1.63790285E+00  2.97377354E-03  1.63829509E+00
  3    3    3      H    1   --   8.85270137E+01  1.61997346E+00  1.62180941E-01  1.62014420E+00
  4    4    4      H    1   --   8.16618490E+01  1.01146049E+00 -3.52805803E-03  1.01142396E+00
  5    5    5      H    1   --   4.26133670E+01  1.62556167E+00  6.47123318E-01  1.62558279E+00
  6    6    6      H    1   --   9.74731213E+01  1.00530571E+00  1.36823574E-02  1.00515455E+00
  7    7    7      H    1   --   4.81783081E+01  1.66414270E+00  1.79396023E+00  1.66413226E+00
  8    8    8      H    1   --   4.38290225E+01  1.63377137E+00 -1.88393068E-01  1.63374563E+00
  9    9    9      H    1   --   8.16056073E+01  9.97398350E-01  1.64662643E-02  9.97260638E-01
  10   10   10     H    1   --   6.86949231E+01  1.40421800E+00 -4.69098072E-02  1.40384090E+00
  11   11   11     H    1   --   4.43250001E+01  1.63186324E+00  8.26508760E-02  1.63201134E+00
  12   12   12     H    1   --   6.89610812E+01  1.63730969E+00 -3.70317060E-02  1.63766553E+00
  13   13   13     H    1   --   8.10226988E+01  9.89534551E-01  8.12752719E-02  9.89405951E-01
  14   14   14     H    1   --   9.50412607E+01  9.94367269E-01  1.36482453E-01  9.94162077E-01
  15   15   15     H    1   --   7.01586637E+01  1.63670799E+00  2.00083952E-02  1.63708395E+00
  16   16   16     H    1   --   4.37106311E+01  1.63193905E+00 -6.50606104E-04  1.63188868E+00
  17   17   17     H    1   --   4.36898117E+01  1.63228940E+00 -2.02192722E-01  1.63222013E+00
  18   18   18     H    1   --   4.64863395E+01  1.63087186E+00  2.36819598E-02  1.63083502E+00
  19   19   19     H    1   --   8.63841594E+01  1.02070250E+00 -5.66854405E-02  1.02067384E+00
  20   20   20     H    1   --   4.37531110E+01  1.63227604E+00 -2.24931738E-01  1.63219935E+00
  21   21   21     H    1   --   6.23436433E+01  1.00914151E+00 -5.55056402E-02  1.00925449E+00
  22   22   22     H    1   --   9.47545676E+01  9.93429131E-01 -1.01518280E-01  9.93253586E-01
  23   23   23     H    1   --   7.35937158E+01  1.63814034E+00 -8.90551608E-02  1.63849956E+00
  24   24   24     H    1   --   1.01077548E+02  1.61236820E+00 -2.65843021E-01  1.61259245E+00
  25   25   25     H    1   --   8.72566727E+01  9.98737340E-01  1.17519503E-02  9.98667373E-01
  26   26   26     H    1   --   4.25770324E+01  1.62545745E+00  3.75073955E-01  1.62548953E+00
  27   27   27     H    1   --   8.11512257E+01  1.01101091E+00 -7.36053671E-03  1.01107637E+00
  28   28   28     H    1   --   6.94897088E+01  1.63466427E+00  2.50192334E-02  1.63468366E+00
  29   29   29     H    1   --   8.29947054E+01  1.01776961E+00  3.60462252E-01  1.01785681E+00
  30   30   30     H    1   --   7.51284550E+01  1.00923364E+00  2.59122976E-01  1.00917657E+00
  31   31   31     H    1   --   6.73303474E+01  1.39489357E+00  1.23378074E+00  1.39448724E+00
  32   32   32     H    1   --   4.78810757E+01  1.62464340E+00  9.38545817E-02  1.62478712E+00
  33   33   33     H    1   --   4.43991646E+01  1.63821617E+00  1.96665604E-01  1.63836059E+00
  34   34   34     H    1   --   7.99499156E+01  9.91331145E-01 -3.41945478E-02  9.91198110E-01
  35   35   35     H    1   --   8.31406255E+01  1.00223991E+00  2.26233005E-02  1.00222012E+00
  36   36   36     H    1   --   4.78267092E+01  1.61831222E+00  3.42502403E-02  1.61847570E+00
  37   37   37     H    1   --   4.36917304E+01  1.63205188E+00  2.30327906E-01  1.63200598E+00
  38   38   38     H    1   --   5.14191905E+01  1.65956392E+00  1.76860103E-02  1.65955417E+00
  39   39   39     H    1   --   6.93218707E+01  1.63445544E+00  5.22938576E-02  1.63446276E+00
  40   40   40     H    1   --   8.41734794E+01  1.02185126E+00 -6.34914659E-03  1.02180585E+00
  41   41   41     H    1   --   8.24400278E+01  9.95654950E-01  1.57376788E-02  9.95629048E-01
  42   42   42     H    1   --   1.05371064E+02  1.00779066E+00  1.82672034E-01  1.00757272E+00
  43   43   43     Sc   21  --   7.06068095E+01  1.98342236E+01  2.94483018E-02  9.33024044E+00
  44   44   44     Sc   21  --   7.09888170E+01  2.76584250E+01 -3.14037524E+00  9.28987104E+00
  45   45   45     Sc   21  --   7.00914529E+01  2.01824093E+01  5.55565295E-02  9.22628096E+00
  46   46   46     Sc   21  --   7.08467329E+01  1.91004952E+01 -4.74956297E-02  9.26890844E+00
  47   47   47     Sc   21  --   7.16406037E+01  1.90346429E+01 -4.63435737E-01  9.27961154E+00
  48   48   48     Sc   21  --   7.04835206E+01  1.93446673E+01  5.86367254E-02  9.33109759E+00
  49   49   49     Sc   21  --   7.14466100E+01  1.92454162E+01 -7.36304419E-01  9.28574141E+00
  50   50   50     Sc   21  --   7.01732330E+01  2.11339809E+01 -1.40625847E-01  9.22788886E+00
  51   51   51     Sc   21  --   7.10917536E+01  2.01900738E+01  2.68568473E-01  9.28788869E+00
  52   52   52     Sc   21  --   7.99007263E+01  1.87065378E+01 -8.56646696E-01  9.28764648E+00
  53   53   53     Sb   51  --   2.72206177E+02  5.34819407E+01 -7.19670928E-01  1.51368121E+01
  54   54   54     Sb   51  --   2.22710887E+02  5.86104825E+01 -7.33479427E-01  1.60595848E+01
  55   55   55     Sb   51  --   2.70716795E+02  4.97693921E+01  2.43266249E-01  1.51175626E+01
  56   56   56     Sb   51  --   2.22735362E+02  5.10018496E+01  1.57352017E+00  1.60593870E+01
------------------------------------------------------------------------------------------------
  Sum                            4.59355763E+03  4.74105631E+02 -2.42952325E-11  2.12000001E+02
```

critic2 took 6.5 s, reading the grids included, with 16 threads (AMD EPYC).

The basins hold 212.000 of the cell's 212 valence electrons, and fill 680.70 of its 680.70 Å³. An atom's charge is the valence count that the calculation gives it, less the electrons N in its basin. Its radius is that of a sphere of the basin's volume.

| Site | Atoms | Fractional position | Valence | N | Charge (e) | Volume (Å³) | Radius (Å) |
| --- | --- | --- | --- | --- | --- | --- | --- |
| Sc1 | 1 | 0.825 0.805 0.805 | 11 | 9.330 | +1.670 | 10.46 | 1.36 |
| Sc2 | 1 | 0.333 0.052 0.793 | 11 | 9.290 | +1.710 | 10.52 | 1.36 |
| Sc3 | 1 | 0.777 0.718 0.479 | 11 | 9.226 | +1.774 | 10.39 | 1.35 |
| Sc4 | 1 | 0.850 0.012 0.645 | 11 | 9.269 | +1.731 | 10.50 | 1.36 |
| Sc5 | 1 | 0.275 0.472 0.493 | 11 | 9.280 | +1.720 | 10.62 | 1.36 |
| Sc6 | 1 | 0.825 0.306 0.805 | 11 | 9.331 | +1.669 | 10.44 | 1.36 |
| Sc7 | 1 | 0.328 0.553 0.797 | 11 | 9.286 | +1.714 | 10.59 | 1.36 |
| Sc8 | 1 | 0.777 0.218 0.480 | 11 | 9.228 | +1.772 | 10.40 | 1.35 |
| Sc9 | 1 | 0.723 0.511 0.640 | 11 | 9.288 | +1.712 | 10.53 | 1.36 |
| Sc10 | 1 | 0.281 0.974 0.501 | 11 | 9.288 | +1.712 | 11.84 | 1.41 |
| Sb1 | 1 | 0.689 0.094 0.944 | 15 | 15.137 | -0.137 | 40.34 | 2.13 |
| Sb2 | 1 | 0.288 0.758 0.644 | 15 | 16.060 | -1.060 | 33.00 | 1.99 |
| Sb3 | 1 | 0.684 0.592 0.945 | 15 | 15.118 | -0.118 | 40.12 | 2.12 |
| Sb4 | 1 | 0.287 0.267 0.644 | 15 | 16.059 | -1.059 | 33.01 | 1.99 |
| H1 | 1 | 0.327 0.436 0.364 | 1 | 1.003 | -0.003 | 8.95 | 1.29 |
| H2 | 1 | 0.444 0.716 0.456 | 1 | 1.638 | -0.638 | 10.98 | 1.38 |
| H3 | 1 | 0.758 0.449 0.413 | 1 | 1.620 | -0.620 | 13.12 | 1.46 |
| H4 | 1 | 0.817 0.732 0.293 | 1 | 1.011 | -0.011 | 12.10 | 1.42 |
| H5 | 1 | 0.781 0.749 0.587 | 1 | 1.626 | -0.626 | 6.31 | 1.15 |
| H6 | 1 | 0.063 0.185 0.218 | 1 | 1.005 | -0.005 | 14.44 | 1.51 |
| H7 | 1 | 0.998 0.043 0.761 | 1 | 1.664 | -0.664 | 7.14 | 1.19 |
| H8 | 1 | 0.652 0.542 0.757 | 1 | 1.634 | -0.634 | 6.49 | 1.16 |
| H9 | 1 | 0.823 0.637 0.266 | 1 | 0.997 | +0.003 | 12.09 | 1.42 |
| H10 | 1 | 0.394 0.587 0.920 | 1 | 1.404 | -0.404 | 10.18 | 1.34 |
| H11 | 1 | 0.957 0.982 0.532 | 1 | 1.632 | -0.632 | 6.57 | 1.16 |
| H12 | 1 | 0.107 0.717 0.457 | 1 | 1.638 | -0.638 | 10.22 | 1.35 |
| H13 | 1 | 0.707 0.933 0.122 | 1 | 0.989 | +0.011 | 12.01 | 1.42 |
| H14 | 1 | 0.145 0.261 0.206 | 1 | 0.994 | +0.006 | 14.08 | 1.50 |
| H15 | 1 | 0.444 0.209 0.456 | 1 | 1.637 | -0.637 | 10.40 | 1.35 |
| H16 | 1 | 0.808 0.769 0.697 | 1 | 1.632 | -0.632 | 6.48 | 1.16 |
| H17 | 1 | 0.497 0.308 0.814 | 1 | 1.632 | -0.632 | 6.47 | 1.16 |
| H18 | 1 | 0.658 0.042 0.756 | 1 | 1.631 | -0.631 | 6.89 | 1.18 |
| H19 | 1 | 0.651 0.380 0.156 | 1 | 1.021 | -0.021 | 12.80 | 1.45 |
| H20 | 1 | 0.497 0.808 0.814 | 1 | 1.632 | -0.632 | 6.48 | 1.16 |
| H21 | 1 | 0.200 0.443 0.364 | 1 | 1.009 | -0.009 | 9.24 | 1.30 |
| H22 | 1 | 0.345 0.715 0.207 | 1 | 0.993 | +0.007 | 14.04 | 1.50 |
| H23 | 1 | 0.107 0.208 0.457 | 1 | 1.639 | -0.639 | 10.91 | 1.38 |
| H24 | 1 | 0.796 0.951 0.414 | 1 | 1.613 | -0.613 | 14.98 | 1.53 |
| H25 | 1 | 0.575 0.141 0.269 | 1 | 0.999 | +0.001 | 12.93 | 1.46 |
| H26 | 1 | 0.781 0.245 0.587 | 1 | 1.625 | -0.625 | 6.31 | 1.15 |
| H27 | 1 | 0.213 0.378 0.033 | 1 | 1.011 | -0.011 | 12.03 | 1.42 |
| H28 | 1 | 0.160 0.306 0.840 | 1 | 1.635 | -0.635 | 10.30 | 1.35 |
| H29 | 1 | 0.217 0.878 0.030 | 1 | 1.018 | -0.018 | 12.30 | 1.43 |
| H30 | 1 | 0.635 0.221 0.295 | 1 | 1.009 | -0.009 | 11.13 | 1.39 |
| H31 | 1 | 0.401 0.085 0.918 | 1 | 1.395 | -0.395 | 9.98 | 1.34 |
| H32 | 1 | 0.949 0.480 0.524 | 1 | 1.625 | -0.625 | 7.10 | 1.19 |
| H33 | 1 | 0.601 0.482 0.529 | 1 | 1.638 | -0.638 | 6.58 | 1.16 |
| H34 | 1 | 0.653 0.439 0.122 | 1 | 0.991 | +0.009 | 11.85 | 1.41 |
| H35 | 1 | 0.097 0.366 0.048 | 1 | 1.002 | -0.002 | 12.32 | 1.43 |
| H36 | 1 | 0.612 0.980 0.526 | 1 | 1.619 | -0.619 | 7.09 | 1.19 |
| H37 | 1 | 0.807 0.284 0.697 | 1 | 1.632 | -0.632 | 6.47 | 1.16 |
| H38 | 1 | 0.998 0.549 0.780 | 1 | 1.660 | -0.660 | 7.62 | 1.22 |
| H39 | 1 | 0.160 0.823 0.840 | 1 | 1.635 | -0.635 | 10.27 | 1.35 |
| H40 | 1 | 0.742 0.884 0.157 | 1 | 1.022 | -0.022 | 12.47 | 1.44 |
| H41 | 1 | 0.108 0.866 0.049 | 1 | 0.996 | +0.004 | 12.22 | 1.43 |
| H42 | 1 | 0.254 0.739 0.234 | 1 | 1.008 | -0.008 | 15.61 | 1.55 |

For an error bar the charges were found again in r²SCAN with lighter settings: 500 eV, a 4×4×2 mesh, a grid of 72×80×216 points and no rVV10.

```
* Integrated atomic properties
# Integrable properties 1 to 4
# Id   cp   ncp   Name  Z   mult     Volume            Pop             Lap          electrons
  1    1    1      H    1   --   6.00327668E+01  1.00019831E+00 -1.68124394E-02  1.00031431E+00
  2    2    2      H    1   --   7.38073997E+01  1.63870805E+00  1.74490826E-01  1.63896111E+00
  3    3    3      H    1   --   8.85513056E+01  1.62054978E+00  4.58739557E-01  1.62086305E+00
  4    4    4      H    1   --   8.16819224E+01  1.00864391E+00 -8.10586289E-02  1.00839254E+00
  5    5    5      H    1   --   4.25349470E+01  1.62383685E+00  2.26876315E-01  1.62383657E+00
  6    6    6      H    1   --   9.68034108E+01  9.97225687E-01  4.81408525E-04  9.96501597E-01
  7    7    7      H    1   --   4.80048667E+01  1.66238461E+00  4.16358484E-01  1.66240284E+00
  8    8    8      H    1   --   4.38083463E+01  1.63389929E+00 -5.32857385E-01  1.63391966E+00
  9    9    9      H    1   --   8.18357603E+01  1.00033360E+00 -2.27185282E-01  9.99951547E-01
  10   10   10     H    1   --   6.84571039E+01  1.39761646E+00 -4.13882596E-01  1.39749761E+00
  11   11   11     H    1   --   4.43090690E+01  1.63267881E+00  5.58960931E-01  1.63274150E+00
  12   12   12     H    1   --   6.86171858E+01  1.63775661E+00  1.73103250E-01  1.63800715E+00
  13   13   13     H    1   --   8.26311116E+01  1.01308617E+00 -2.80639278E-02  1.01289534E+00
  14   14   14     H    1   --   9.55405149E+01  1.00249149E+00  1.85908522E-02  1.00182820E+00
  15   15   15     H    1   --   6.97977163E+01  1.63754289E+00  1.86004721E-01  1.63778741E+00
  16   16   16     H    1   --   4.36093688E+01  1.62952590E+00  2.95605276E-01  1.62952510E+00
  17   17   17     H    1   --   4.35114594E+01  1.62999083E+00 -5.70890190E-03  1.63002221E+00
  18   18   18     H    1   --   4.64463002E+01  1.63190040E+00  1.88819908E-01  1.63190258E+00
  19   19   19     H    1   --   8.43842899E+01  9.90966883E-01  1.91372648E-01  9.90404859E-01
  20   20   20     H    1   --   4.35705853E+01  1.62998612E+00  8.55043701E-03  1.63001761E+00
  21   21   21     H    1   --   6.26771913E+01  1.00988160E+00 -5.64325927E-03  1.01002488E+00
  22   22   22     H    1   --   9.42056401E+01  9.85240770E-01 -2.82245406E-02  9.84512704E-01
  23   23   23     H    1   --   7.31971362E+01  1.63872024E+00  1.42032470E-01  1.63896810E+00
  24   24   24     H    1   --   1.01090778E+02  1.61447329E+00 -6.22346809E-02  1.61476615E+00
  25   25   25     H    1   --   8.72251677E+01  9.89498228E-01 -9.72171986E-02  9.89055080E-01
  26   26   26     H    1   --   4.25044690E+01  1.62392491E+00 -1.90039385E-01  1.62395064E+00
  27   27   27     H    1   --   7.96935505E+01  9.90381293E-01  1.16474773E-02  9.90341103E-01
  28   28   28     H    1   --   6.92302738E+01  1.63362482E+00  1.91965473E-02  1.63380011E+00
  29   29   29     H    1   --   8.16821056E+01  1.00628410E+00  5.93786851E-03  1.00634765E+00
  30   30   30     H    1   --   7.59842879E+01  1.01859435E+00 -2.05638027E-02  1.01841401E+00
  31   31   31     H    1   --   6.70338091E+01  1.38886790E+00  8.60758039E-02  1.38869416E+00
  32   32   32     H    1   --   4.77379706E+01  1.62415717E+00 -1.58918334E-02  1.62426705E+00
  33   33   33     H    1   --   4.43574130E+01  1.63787773E+00 -2.53021879E-01  1.63798510E+00
  34   34   34     H    1   --   8.21399106E+01  1.02065601E+00  1.55686943E-03  1.02048538E+00
  35   35   35     H    1   --   8.47260486E+01  1.02212782E+00 -6.65901626E-04  1.02213201E+00
  36   36   36     H    1   --   4.76863155E+01  1.61794956E+00  3.99992991E-01  1.61803495E+00
  37   37   37     H    1   --   4.35877362E+01  1.62959234E+00 -4.33514914E-01  1.62958361E+00
  38   38   38     H    1   --   5.11377563E+01  1.65626627E+00  1.66239263E-01  1.65628453E+00
  39   39   39     H    1   --   6.90569339E+01  1.63343185E+00 -9.64575279E-03  1.63360042E+00
  40   40   40     H    1   --   8.25205907E+01  9.97775344E-01 -1.24404986E-02  9.97246264E-01
  41   41   41     H    1   --   8.36996671E+01  1.00625003E+00 -9.78432807E-03  1.00619176E+00
  42   42   42     H    1   --   1.05972767E+02  1.01584041E+00 -3.19143752E-02  1.01512179E+00
  43   43   43     Sc   21  --   7.05602289E+01  1.84563345E+01  2.01412463E-01  9.32438266E+00
  44   44   44     Sc   21  --   7.10644763E+01  1.99141066E+01  1.23133578E-01  9.28812298E+00
  45   45   45     Sc   21  --   6.99795903E+01  1.81804665E+01 -2.26566923E-01  9.21967311E+00
  46   46   46     Sc   21  --   7.10274410E+01  2.01460692E+01 -1.56439345E-02  9.26807658E+00
  47   47   47     Sc   21  --   7.17900633E+01  1.83763375E+01  4.51497448E-02  9.28099788E+00
  48   48   48     Sc   21  --   7.04430907E+01  1.83219952E+01  1.73085944E-01  9.32542718E+00
  49   49   49     Sc   21  --   7.14498991E+01  1.86686352E+01  2.09976495E-01  9.28169244E+00
  50   50   50     Sc   21  --   7.00434230E+01  1.82610558E+01 -2.30634833E-01  9.22100825E+00
  51   51   51     Sc   21  --   7.12488270E+01  2.35491138E+01  1.21740830E+00  9.28617982E+00
  52   52   52     Sc   21  --   8.04121270E+01  2.14552738E+01 -1.75392491E-02  9.29385181E+00
  53   53   53     Sb   51  --   2.73047848E+02  4.85077852E+01  1.44555261E-01  1.51606621E+01
  54   54   54     Sb   51  --   2.22870640E+02  5.01037596E+01 -1.90753075E+00  1.60652020E+01
  55   55   55     Sb   51  --   2.71636406E+02  4.96268350E+01  2.32440892E-01  1.51420123E+01
  56   56   56     Sb   51  --   2.22900620E+02  4.99058330E+01 -1.20350938E+00  1.60651298E+01
------------------------------------------------------------------------------------------------
  Sum                            4.59355763E+03  4.50254340E+02  8.20654655E-12  2.11999999E+02
```

critic2 took 3.9 s, reading the grids included, with 16 threads (AMD EPYC).

The error bar is the size of the change in each element's mean. It covers the settings, but neither the functional nor the choice of how to divide space.

| Element | First run (e) | Lighter settings (e) | ± |
| --- | --- | --- | --- |
| Sc | +1.718 | +1.721 | 0.003 |
| Sb | -0.593 | -0.608 | 0.015 |
| H | -0.353 | -0.352 | 0.001 |

Hirshfeld's rule divides space otherwise. It shares the density at each point among the atoms in proportion to their free, neutral densities, and usually gives smaller charges. Here it was applied to the smooth valence density of the first run.

```
* Integrated atomic properties
# Integrable properties 1 to 4
# Id   cp   ncp   Name  Z   mult     Volume            Pop             Lap          electrons
  1    1    1      H    1   --   5.92592003E+01  9.67183507E-01 -1.59895103E-02  9.67034903E-01
  2    2    2      H    1   --   3.67932492E+01  1.14248706E+00 -8.28991439E-02  1.14116530E+00
  3    3    3      H    1   --   4.65028123E+01  1.15293116E+00 -1.75787267E-01  1.15190539E+00
  4    4    4      H    1   --   7.87359139E+01  1.00169356E+00 -3.02870312E-02  1.00162929E+00
  5    5    5      H    1   --   2.57943803E+01  1.16046881E+00  7.49146701E-02  1.15818352E+00
  6    6    6      H    1   --   9.43637655E+01  9.99636567E-01 -5.24840770E-03  9.99476682E-01
  7    7    7      H    1   --   2.72708150E+01  1.13415274E+00 -2.92775709E-02  1.13236173E+00
  8    8    8      H    1   --   2.58919161E+01  1.12923087E+00  6.93637095E-03  1.12737222E+00
  9    9    9      H    1   --   8.13232126E+01  9.97217548E-01 -1.61464400E-02  9.97098851E-01
  10   10   10     H    1   --   4.48023606E+01  1.05619715E+00  8.59916526E-02  1.04937400E+00
  11   11   11     H    1   --   2.63551785E+01  1.13239894E+00 -4.84357773E-03  1.13068852E+00
  12   12   12     H    1   --   3.55726626E+01  1.14404870E+00 -7.09792263E-02  1.14266936E+00
  13   13   13     H    1   --   8.47937611E+01  1.01526741E+00  1.32167124E-02  1.01513444E+00
  14   14   14     H    1   --   9.53605136E+01  9.97825907E-01 -1.85077288E-03  9.97650488E-01
  15   15   15     H    1   --   3.58384973E+01  1.14225479E+00 -7.97287864E-02  1.14091864E+00
  16   16   16     H    1   --   2.60929621E+01  1.16060260E+00  6.89259135E-02  1.15828098E+00
  17   17   17     H    1   --   2.68186831E+01  1.16517115E+00  7.88991661E-02  1.16281771E+00
  18   18   18     H    1   --   2.70530932E+01  1.12703013E+00 -1.60260988E-02  1.12529606E+00
  19   19   19     H    1   --   8.50582168E+01  1.00880842E+00 -2.88508546E-03  1.00871164E+00
  20   20   20     H    1   --   2.68502051E+01  1.16510231E+00  7.85728155E-02  1.16275279E+00
  21   21   21     H    1   --   6.05750317E+01  9.67097304E-01 -2.50306842E-02  9.66949048E-01
  22   22   22     H    1   --   9.55509913E+01  9.97277672E-01  8.35718865E-03  9.97106691E-01
  23   23   23     H    1   --   3.64506876E+01  1.14440097E+00 -6.95870315E-02  1.14301578E+00
  24   24   24     H    1   --   5.02551962E+01  1.15342728E+00 -1.68908465E-01  1.15239648E+00
  25   25   25     H    1   --   8.40756141E+01  9.94161675E-01 -1.33868171E-02  9.94076864E-01
  26   26   26     H    1   --   2.57768950E+01  1.16058980E+00  7.75912121E-02  1.15830903E+00
  27   27   27     H    1   --   8.19666521E+01  1.01192214E+00  1.29567915E-03  1.01187705E+00
  28   28   28     H    1   --   3.71413239E+01  1.13871846E+00 -1.04954154E-01  1.13737061E+00
  29   29   29     H    1   --   8.27091376E+01  1.01405222E+00  9.59698227E-05  1.01400460E+00
  30   30   30     H    1   --   7.47795578E+01  1.00189831E+00 -3.57368720E-02  1.00184499E+00
  31   31   31     H    1   --   4.45537851E+01  1.05439582E+00  9.63080259E-02  1.04746121E+00
  32   32   32     H    1   --   2.78663193E+01  1.12993039E+00 -3.55950082E-02  1.12835698E+00
  33   33   33     H    1   --   2.61888496E+01  1.13332864E+00  3.56505994E-03  1.13156975E+00
  34   34   34     H    1   --   8.43936892E+01  1.01640317E+00  1.26185923E-02  1.01626293E+00
  35   35   35     H    1   --   8.45671853E+01  1.01155068E+00 -1.93752478E-03  1.01146114E+00
  36   36   36     H    1   --   2.79473187E+01  1.13041416E+00 -3.40353183E-02  1.12886002E+00
  37   37   37     H    1   --   2.60803035E+01  1.16062867E+00  6.86831161E-02  1.15830851E+00
  38   38   38     H    1   --   2.86187077E+01  1.15164860E+00 -1.31414229E-02  1.14975389E+00
  39   39   39     H    1   --   3.70776258E+01  1.13873814E+00 -1.04251386E-01  1.13737832E+00
  40   40   40     H    1   --   8.38211088E+01  1.00839549E+00 -6.30025679E-03  1.00827973E+00
  41   41   41     H    1   --   8.54033089E+01  1.01063630E+00  2.68323403E-03  1.01057432E+00
  42   42   42     H    1   --   9.86000771E+01  1.00253460E+00 -1.31064489E-02  1.00233826E+00
  43   43   43     Sc   21  --   1.40300274E+02  2.12759525E+01  4.01953671E-01  1.07686444E+01
  44   44   44     Sc   21  --   1.42889874E+02  2.90942882E+01  3.39378544E-01  1.07216712E+01
  45   45   45     Sc   21  --   1.62902052E+02  2.16306120E+01  2.44174562E-01  1.06786822E+01
  46   46   46     Sc   21  --   1.29924129E+02  2.05215940E+01  4.38360551E-01  1.06866045E+01
  47   47   47     Sc   21  --   1.51272241E+02  2.04315412E+01  4.94861444E-01  1.06747637E+01
  48   48   48     Sc   21  --   1.40041262E+02  2.07869168E+01  4.11578278E-01  1.07699609E+01
  49   49   49     Sc   21  --   1.44373176E+02  2.06770977E+01  5.12349330E-01  1.07135108E+01
  50   50   50     Sc   21  --   1.64207431E+02  2.25829014E+01  2.17163844E-01  1.06810194E+01
  51   51   51     Sc   21  --   1.30400136E+02  2.16010688E+01  3.98894231E-01  1.06950262E+01
  52   52   52     Sc   21  --   1.74950501E+02  2.00651188E+01  5.21942918E-01  1.06430318E+01
  53   53   53     Sb   51  --   2.51114221E+02  5.32306492E+01 -6.08864473E-01  1.49006925E+01
  54   54   54     Sb   51  --   1.67874101E+02  5.74784676E+01 -1.14821069E+00  1.49487713E+01
  55   55   55     Sb   51  --   2.50509895E+02  4.95278566E+01 -6.04235582E-01  1.48911027E+01
  56   56   56     Sb   51  --   1.67867572E+02  4.98697062E+01 -1.14008170E+00  1.49484403E+01
------------------------------------------------------------------------------------------------
  Sum                            4.59355763E+03  4.74105631E+02  1.78335791E-10  2.12000001E+02
```

critic2 took 12.4 s, reading the grids included, with 16 threads (AMD EPYC).

| Element | Valence | Mean N | Hirshfeld charge (e) | Bader charge (e) |
| --- | --- | --- | --- | --- |
| Sc | 11 | 10.703 | +0.297 | +1.718 |
| Sb | 15 | 14.922 | +0.078 | -0.593 |
| H | 1 | 1.078 | -0.078 | -0.353 |

The nominal charges are oxidation states that were assumed with the composition, and not calculated, so they need not be this structure's. Against them the mean Bader charges are Sc +1.72 for +3 (57%), Sb -0.59 for +3 (the opposite sign) and H -0.35 for -1 (35%).

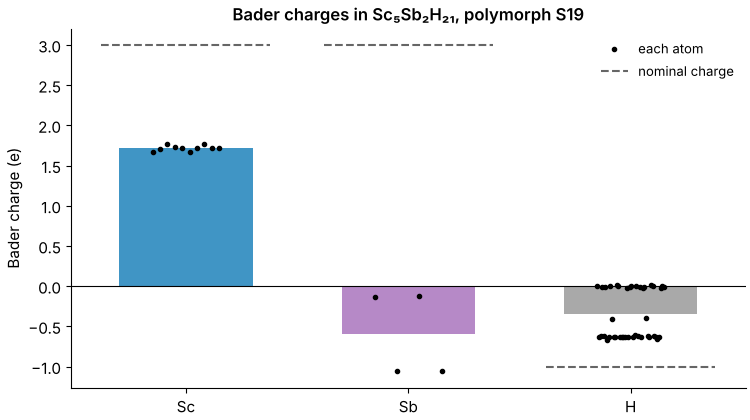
The Bader charge of each atom (dots) and each element's mean (bars), with the assumed nominal charges (dashed).

Neighbours are pairs with no third atom in the sphere that they span, and within 1.2 times either atom's nearest distance, with each distance scaled by the two covalent radii. A contact with under a fifth of the density of the densest one between the same elements is left out, as is one whose line dips twice. Along each pair's straight line the density of all electrons was interpolated, and its least value found. That lies close to the bond critical point of an unbent bond. It is low where closed shells touch, and higher where electrons are shared. Its place divides the distance into two radii.

| Pair | Distance (Å) | In the cell | Least density (e/Å³) | First radius (Å) | Second radius (Å) |
| --- | --- | --- | --- | --- | --- |
| H14–H6 | 0.744 | 1 | 1.844 | 0.37 | 0.37 |
| H13–H40 | 0.745 | 1 | 1.839 | 0.37 | 0.37 |
| H19–H34 | 0.745 | 1 | 1.838 | 0.37 | 0.37 |
| H22–H42 | 0.745 | 1 | 1.841 | 0.37 | 0.37 |
| H4–H9 | 0.746 | 1 | 1.835 | 0.37 | 0.37 |
| H25–H30 | 0.746 | 1 | 1.837 | 0.37 | 0.37 |
| H27–H35 | 0.746 | 1 | 1.830 | 0.37 | 0.37 |
| H29–H41 | 0.746 | 1 | 1.830 | 0.37 | 0.37 |
| H1–H21 | 0.761 | 1 | 1.773 | 0.38 | 0.38 |
| Sb1–H31 | 1.765 | 1 | 0.691 | 1.09 | 0.67 |
| Sb3–H10 | 1.771 | 1 | 0.682 | 1.10 | 0.67 |
| Sc8–H26 | 1.886 | 1 | 0.397 | 1.11 | 0.77 |
| Sc3–H5 | 1.888 | 1 | 0.395 | 1.11 | 0.77 |
| Sc6–H37 | 1.893 | 1 | 0.391 | 1.12 | 0.78 |
| Sc1–H16 | 1.894 | 1 | 0.391 | 1.12 | 0.78 |
| Sc9–H26 | 1.919 | 1 | 0.365 | 1.13 | 0.79 |
| Sc9–H5 | 1.920 | 1 | 0.365 | 1.13 | 0.79 |
| Sc2–H17 | 1.932 | 1 | 0.362 | 1.14 | 0.79 |
| Sc2–H20 | 1.933 | 1 | 0.361 | 1.14 | 0.79 |
| Sc4–H37 | 1.935 | 1 | 0.355 | 1.14 | 0.79 |
| Sc4–H16 | 1.935 | 1 | 0.355 | 1.14 | 0.79 |
| Sc7–H17 | 1.935 | 1 | 0.359 | 1.14 | 0.79 |
| Sc7–H20 | 1.935 | 1 | 0.359 | 1.14 | 0.79 |
| Sc9–H37 | 1.940 | 1 | 0.347 | 1.14 | 0.80 |
| Sc9–H16 | 1.940 | 1 | 0.347 | 1.14 | 0.80 |
| Sc4–H26 | 1.947 | 1 | 0.340 | 1.15 | 0.80 |
| Sc4–H5 | 1.948 | 1 | 0.340 | 1.15 | 0.80 |
| Sc1–H20 | 1.957 | 1 | 0.331 | 1.15 | 0.80 |
| Sc6–H17 | 1.957 | 1 | 0.331 | 1.15 | 0.80 |
| Sc7–H38 | 1.979 | 1 | 0.322 | 1.15 | 0.83 |
| Sc1–H38 | 1.985 | 1 | 0.317 | 1.15 | 0.83 |
| Sc6–H38 | 1.986 | 1 | 0.316 | 1.15 | 0.83 |
| Sc8–H24 | 2.001 | 1 | 0.335 | 1.16 | 0.84 |
| Sc3–H24 | 2.003 | 1 | 0.334 | 1.16 | 0.84 |
| Sc3–H12 | 2.007 | 1 | 0.306 | 1.16 | 0.84 |
| Sc8–H23 | 2.007 | 1 | 0.306 | 1.16 | 0.84 |
| Sc10–H36 | 2.007 | 1 | 0.308 | 1.16 | 0.84 |
| Sc8–H3 | 2.010 | 1 | 0.327 | 1.17 | 0.84 |
| Sc3–H2 | 2.014 | 1 | 0.302 | 1.17 | 0.85 |
| Sc3–H3 | 2.016 | 1 | 0.323 | 1.17 | 0.85 |
| Sc8–H15 | 2.016 | 1 | 0.301 | 1.17 | 0.85 |
| Sc10–H11 | 2.018 | 1 | 0.295 | 1.17 | 0.85 |
| Sc5–H32 | 2.023 | 1 | 0.297 | 1.17 | 0.85 |
| Sc5–H33 | 2.029 | 1 | 0.287 | 1.18 | 0.85 |
| Sc5–H23 | 2.029 | 1 | 0.297 | 1.18 | 0.85 |
| Sc5–H12 | 2.029 | 1 | 0.297 | 1.18 | 0.85 |
| Sc10–H23 | 2.044 | 1 | 0.290 | 1.17 | 0.88 |
| Sc10–H15 | 2.045 | 1 | 0.288 | 1.17 | 0.88 |
| Sc10–H2 | 2.046 | 1 | 0.288 | 1.17 | 0.88 |
| Sc10–H12 | 2.047 | 1 | 0.288 | 1.17 | 0.88 |
| Sc2–H18 | 2.048 | 1 | 0.275 | 1.17 | 0.88 |
| Sc5–H15 | 2.050 | 1 | 0.286 | 1.17 | 0.88 |
| Sc5–H2 | 2.052 | 1 | 0.284 | 1.17 | 0.88 |
| Sc9–H33 | 2.056 | 1 | 0.268 | 1.17 | 0.88 |
| Sc2–H7 | 2.063 | 1 | 0.262 | 1.18 | 0.89 |
| Sc7–H8 | 2.064 | 1 | 0.262 | 1.18 | 0.89 |
| Sc2–H39 | 2.065 | 1 | 0.279 | 1.18 | 0.89 |
| Sc2–H28 | 2.066 | 1 | 0.278 | 1.18 | 0.89 |
| Sc1–H39 | 2.072 | 1 | 0.270 | 1.18 | 0.89 |
| Sc6–H28 | 2.072 | 1 | 0.270 | 1.18 | 0.89 |
| Sc3–H32 | 2.074 | 1 | 0.260 | 1.18 | 0.89 |
| Sc8–H32 | 2.075 | 1 | 0.260 | 1.18 | 0.89 |
| Sc8–H36 | 2.076 | 1 | 0.260 | 1.18 | 0.89 |
| Sc3–H36 | 2.078 | 1 | 0.259 | 1.18 | 0.89 |
| Sc4–H11 | 2.088 | 1 | 0.248 | 1.19 | 0.90 |
| Sc6–H18 | 2.088 | 1 | 0.254 | 1.19 | 0.90 |
| Sc1–H18 | 2.089 | 1 | 0.253 | 1.19 | 0.90 |
| Sc1–H7 | 2.090 | 1 | 0.250 | 1.19 | 0.90 |
| Sc6–H7 | 2.090 | 1 | 0.250 | 1.19 | 0.90 |
| Sc1–H8 | 2.095 | 1 | 0.244 | 1.19 | 0.90 |
| Sc6–H8 | 2.095 | 1 | 0.244 | 1.19 | 0.90 |
| Sc9–H8 | 2.111 | 1 | 0.238 | 1.20 | 0.91 |
| Sc7–H39 | 2.112 | 1 | 0.250 | 1.20 | 0.91 |
| Sc7–H28 | 2.112 | 1 | 0.250 | 1.20 | 0.91 |
| Sc3–H33 | 2.135 | 1 | 0.223 | 1.20 | 0.94 |
| Sc8–H33 | 2.136 | 1 | 0.222 | 1.20 | 0.94 |
| Sc8–H11 | 2.143 | 1 | 0.220 | 1.20 | 0.94 |
| Sc3–H11 | 2.146 | 1 | 0.219 | 1.20 | 0.94 |
| Sc7–H10 | 2.179 | 1 | 0.201 | 1.24 | 0.94 |
| Sc4–H7 | 2.202 | 1 | 0.195 | 1.23 | 0.97 |
| Sc2–H31 | 2.210 | 1 | 0.185 | 1.24 | 0.97 |
| Sc4–H18 | 2.289 | 1 | 0.165 | 1.26 | 1.03 |
| Sc5–H21 | 2.289 | 1 | 0.150 | 1.26 | 1.03 |
| Sc5–H1 | 2.291 | 1 | 0.150 | 1.26 | 1.03 |
| Sb2–Sb4 | 3.208 | 1 | 0.211 | 1.60 | 1.60 |
| Sb1–Sb3 | 3.250 | 1 | 0.210 | 1.62 | 1.62 |
| Sb1–Sb3 | 3.279 | 1 | 0.201 | 1.64 | 1.64 |
| Sc10–Sb2 | 3.019 | 1 | 0.188 | 1.30 | 1.72 |
| Sc10–Sb4 | 3.019 | 1 | 0.188 | 1.30 | 1.72 |
| Sc9–Sb2 | 3.049 | 1 | 0.179 | 1.31 | 1.74 |
| Sc9–Sb4 | 3.050 | 1 | 0.179 | 1.31 | 1.74 |
| Sc6–Sb1 | 3.059 | 1 | 0.197 | 1.32 | 1.74 |
| Sc1–Sb1 | 3.064 | 1 | 0.195 | 1.32 | 1.75 |
| Sc6–Sb3 | 3.072 | 1 | 0.192 | 1.32 | 1.75 |
| Sc1–Sb3 | 3.077 | 1 | 0.190 | 1.32 | 1.75 |
| Sc4–Sb2 | 3.086 | 1 | 0.168 | 1.33 | 1.76 |
| Sc4–Sb4 | 3.086 | 1 | 0.168 | 1.33 | 1.76 |
| Sc2–Sb2 | 3.099 | 1 | 0.158 | 1.33 | 1.77 |
| Sc2–Sb4 | 3.101 | 1 | 0.157 | 1.33 | 1.77 |
| Sc5–Sb2 | 3.103 | 1 | 0.164 | 1.30 | 1.80 |
| Sc5–Sb4 | 3.103 | 1 | 0.164 | 1.30 | 1.80 |
| Sc7–Sb4 | 3.128 | 1 | 0.151 | 1.31 | 1.81 |
| Sc7–Sb2 | 3.130 | 1 | 0.151 | 1.31 | 1.82 |

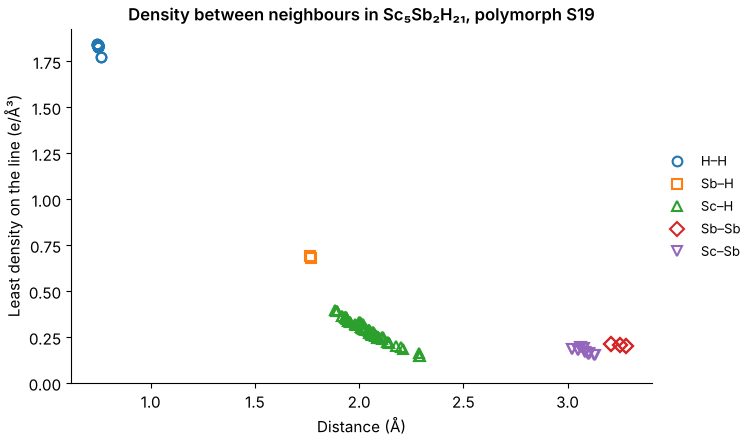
The least electron density on the straight line between each pair of neighbours, against their distance.

This is the density in e/Å³ along the densest contact of each pair of elements, against the share of the way from the first atom to the second.

| Share | H–H, 0.74 Å | Sb–H, 1.77 Å | Sc–H, 1.89 Å | Sb–Sb, 3.21 Å | Sc–Sb, 3.06 Å |
| --- | --- | --- | --- | --- | --- |
| 0.15 | 2.38 | 49.1 | 14.1 | 14.3 | 6.33 |
| 0.20 | 2.22 | 29.3 | 7.77 | 4.18 | 3.17 |
| 0.25 | 2.09 | 18.8 | 5.89 | 1.36 | 1.31 |
| 0.30 | 1.99 | 10.1 | 3.9 | 0.627 | 0.543 |
| 0.35 | 1.92 | 5.03 | 2.36 | 0.383 | 0.279 |
| 0.40 | 1.88 | 2.58 | 1.37 | 0.277 | 0.205 |
| 0.45 | 1.85 | 1.47 | 0.816 | 0.227 | 0.2 |
| 0.50 | 1.84 | 0.976 | 0.536 | 0.211 | 0.228 |
| 0.55 | 1.85 | 0.771 | 0.42 | 0.227 | 0.28 |
| 0.60 | 1.88 | 0.697 | 0.397 | 0.277 | 0.36 |
| 0.65 | 1.92 | 0.7 | 0.432 | 0.384 | 0.496 |
| 0.70 | 1.99 | 0.752 | 0.515 | 0.627 | 0.8 |
| 0.75 | 2.09 | 0.855 | 0.654 | 1.36 | 1.75 |
| 0.80 | 2.22 | 1.01 | 0.861 | 4.18 | 5.26 |
| 0.85 | 2.38 | 1.24 | 1.16 | 14.3 | 16.7 |

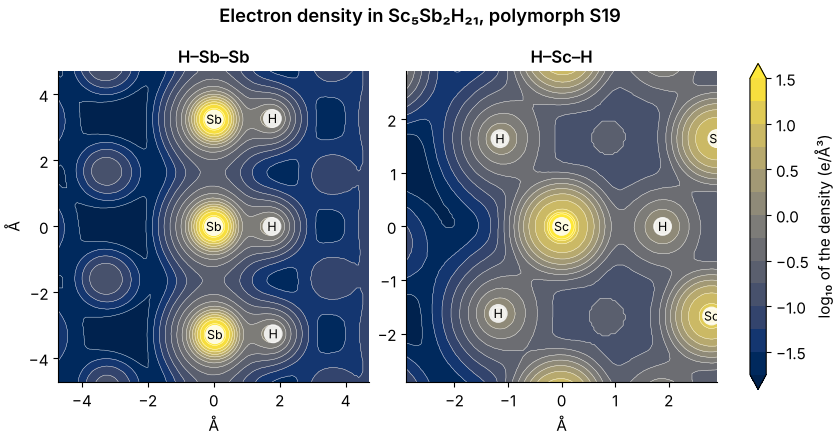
The density of all electrons in planes through H–Sb–Sb and H–Sc–H, with contours a quarter of a decade apart. Atoms within 0.35 Å of a plane are labelled.

The electron localisation function, ELF, is near 1 where electrons pair, 0.5 in a uniform gas, and near 0 between closed shells. It was found from the smooth valence orbitals on a grid of 36×40×108 points, so it is only qualitative near a nucleus, and means nothing inside the cores. These are its values along the same lines.

| Share | H–H | Sb–H | Sc–H | Sb–Sb | Sc–Sb |
| --- | --- | --- | --- | --- | --- |
| 0.25 | 1.00 | 0.02 | 0.85 | 0.36 | 0.71 |
| 0.30 | 1.00 | 0.07 | 0.85 | 0.40 | 0.36 |
| 0.35 | 1.00 | 0.14 | 0.79 | 0.39 | 0.14 |
| 0.40 | 1.00 | 0.24 | 0.62 | 0.41 | 0.15 |
| 0.45 | 1.00 | 0.33 | 0.40 | 0.41 | 0.38 |
| 0.50 | 1.00 | 0.40 | 0.23 | 0.39 | 0.64 |
| 0.55 | 1.00 | 0.47 | 0.18 | 0.41 | 0.70 |
| 0.60 | 1.00 | 0.58 | 0.28 | 0.41 | 0.63 |
| 0.65 | 1.00 | 0.73 | 0.56 | 0.39 | 0.54 |
| 0.70 | 1.00 | 0.86 | 0.85 | 0.40 | 0.49 |
| 0.75 | 1.00 | 0.95 | 0.98 | 0.36 | 0.39 |

| Pair | Mean ELF where the density is least |
| --- | --- |
| H–H | 1.00 |
| Sb–H | 0.63 |
| Sc–H | 0.18 |
| Sb–Sb | 0.47 |
| Sc–Sb | 0.20 |

Its maxima above 0.6 that lie over 0.45 Å from every nucleus mark bonding pairs, lone pairs, or the closed outer shell of an anion or a cation. One this close to a heavy atom can lie inside its core. In a void with almost no density the function is unreliable. Those over 0.5 Å beyond the nearest atom's covalent radius aren't listed. This is the highest beside each site.

| Nearest site | ELF | Fractional position | Distance (Å) | Next nearest | Its distance (Å) |
| --- | --- | --- | --- | --- | --- |
| H22 | 1.00 | 0.389 0.725 0.231 | 0.51 | H42 | 0.81 |
| H42 | 1.00 | 0.278 0.800 0.250 | 0.48 | H22 | 0.99 |
| H9 | 1.00 | 0.778 0.700 0.269 | 0.49 | H4 | 0.52 |
| H40 | 1.00 | 0.750 0.875 0.130 | 0.48 | H13 | 0.49 |
| H6 | 1.00 | 0.028 0.250 0.222 | 0.47 | H14 | 0.77 |
| H13 | 1.00 | 0.722 0.950 0.148 | 0.47 | H40 | 0.48 |
| H34 | 1.00 | 0.639 0.450 0.148 | 0.46 | H19 | 0.50 |

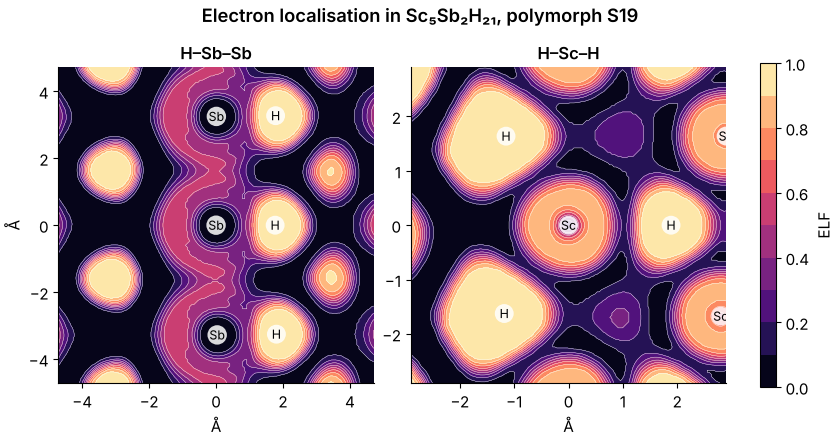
The electron localisation function of the valence electrons in planes through H–Sb–Sb and H–Sc–H. Atoms within 0.35 Å of a plane are labelled, and values inside their cores mean nothing. Any specks or ragged edges where the density is low are numerical noise.

VASP averages an electron's electrostatic energy in the smooth density over a small sphere round each nucleus. Between atoms of one element, a lower energy tends to bind the core electrons more tightly. It isn't a core level, which also feels exchange and correlation, and the true shape of the atom's own shells inside its sphere. So calculated core levels can split by more or less. These are VASP's values in eV, with the atoms in order of atomic number.

```
 average (electrostatic) potential at core
       1 -36.3169       2 -34.0158       3 -32.8732       4 -34.9024       5 -34.6079
       6 -34.7441       7 -34.4300       8 -34.4213       9 -34.8760      10 -34.7984
      11 -34.4383      12 -34.0712      13 -34.5582      14 -34.7413      15 -34.0142
      16 -34.5490      17 -34.3607      18 -34.1927      19 -34.5553      20 -34.3565
      21 -36.3157      22 -34.7351      23 -34.0617      24 -32.8747      25 -34.9077
      26 -34.6146      27 -34.6025      28 -33.6039      29 -34.5700      30 -34.9390
      31 -34.7455      32 -34.1555      33 -34.5306      34 -34.5580      35 -34.6070
      36 -34.1141      37 -34.5501      38 -34.1942      39 -33.6070      40 -34.5613
      41 -34.5682      42 -34.7492      43-105.8539      44-106.2705      45-106.0831
      46-106.5063      47-106.6031      48-105.8430      49-106.2870      50-106.0625
      51-106.3375      52-106.5541      53 -89.8421      54 -90.0173      55 -89.8876
      56 -90.0176
```

| Site | Energy at the core (eV) | Below the element's mean (eV) | Madelung potential of the Bader charges (V) | Of the nominal charges (V) |
| --- | --- | --- | --- | --- |
| Sc1 | -105.854 | -0.39 | -13.90 | +45.29 |
| Sc2 | -106.270 | +0.03 | -15.20 | +48.17 |
| Sc3 | -106.083 | -0.16 | -16.67 | -15.54 |
| Sc4 | -106.506 | +0.27 | -15.16 | +56.26 |
| Sc5 | -106.603 | +0.36 | -14.60 | -2.98 |
| Sc6 | -105.843 | -0.40 | -13.89 | +45.39 |
| Sc7 | -106.287 | +0.05 | -15.26 | +46.97 |
| Sc8 | -106.062 | -0.18 | -16.67 | -15.32 |
| Sc9 | -106.338 | +0.10 | -15.05 | +55.58 |
| Sc10 | -106.554 | +0.31 | -14.61 | +4.59 |
| Sb1 | -89.842 | -0.10 | -0.76 | -9.64 |
| Sb2 | -90.017 | +0.08 | +9.84 | +69.69 |
| Sb3 | -89.888 | -0.05 | -0.93 | -10.00 |
| Sb4 | -90.018 | +0.08 | +9.84 | +69.69 |
| H1 | -36.317 | +1.84 | -0.70 | -59.02 |
| H2 | -34.016 | -0.46 | +10.62 | +17.15 |
| H3 | -32.873 | -1.60 | +8.16 | -14.67 |
| H4 | -34.902 | +0.43 | -2.53 | -90.36 |
| H5 | -34.608 | +0.13 | +11.89 | +85.87 |
| H6 | -34.744 | +0.27 | -2.74 | -104.10 |
| H7 | -34.430 | -0.05 | +12.41 | +100.82 |
| H8 | -34.421 | -0.05 | +11.96 | +101.68 |
| H9 | -34.876 | +0.40 | -2.90 | -98.79 |
| H10 | -34.798 | +0.32 | +2.05 | +35.45 |
| H11 | -34.438 | -0.04 | +11.56 | +62.57 |
| H12 | -34.071 | -0.40 | +10.69 | +17.96 |
| H13 | -34.558 | +0.08 | -3.63 | -87.26 |
| H14 | -34.741 | +0.27 | -3.00 | -104.42 |
| H15 | -34.014 | -0.46 | +10.61 | +16.94 |
| H16 | -34.549 | +0.07 | +11.98 | +106.23 |
| H17 | -34.361 | -0.12 | +11.71 | +88.52 |
| H18 | -34.193 | -0.28 | +11.59 | +100.86 |
| H19 | -34.555 | +0.08 | -2.92 | -98.66 |
| H20 | -34.356 | -0.12 | +11.69 | +88.39 |
| H21 | -36.316 | +1.84 | -0.50 | -58.37 |
| H22 | -34.735 | +0.26 | -3.05 | -103.90 |
| H23 | -34.062 | -0.41 | +10.70 | +18.43 |
| H24 | -32.875 | -1.60 | +8.02 | -11.68 |
| H25 | -34.908 | +0.43 | -2.78 | -97.89 |
| H26 | -34.615 | +0.14 | +11.90 | +85.97 |
| H27 | -34.602 | +0.13 | -3.51 | -50.22 |
| H28 | -33.604 | -0.87 | +9.83 | +72.80 |
| H29 | -34.570 | +0.09 | -3.40 | -48.37 |
| H30 | -34.939 | +0.46 | -2.49 | -90.82 |
| H31 | -34.745 | +0.27 | +1.79 | +36.58 |
| H32 | -34.156 | -0.32 | +11.04 | +56.77 |
| H33 | -34.531 | +0.05 | +11.90 | +60.76 |
| H34 | -34.558 | +0.08 | -3.62 | -87.58 |
| H35 | -34.607 | +0.13 | -3.41 | -56.87 |
| H36 | -34.114 | -0.36 | +10.85 | +57.83 |
| H37 | -34.550 | +0.07 | +11.98 | +106.25 |
| H38 | -34.194 | -0.28 | +12.18 | +96.13 |
| H39 | -33.607 | -0.87 | +9.82 | +72.73 |
| H40 | -34.561 | +0.09 | -2.87 | -98.55 |
| H41 | -34.568 | +0.09 | -3.56 | -57.85 |
| H42 | -34.749 | +0.27 | -2.60 | -102.19 |

The Madelung potentials are Ewald sums over point charges at the other nuclei. A higher one binds electrons more tightly, but it leaves out the atom's own charge and the shapes of its neighbours, so it need not follow small shifts. Their energy, E = ½ Σ qV, is -3.89 eV per atom with the Bader charges and 10.71 with the nominal ones.

## Optical properties of Sc5Sb2H21 in polymorph S19

It is one ordered structure, in space group P1.

#### Set-up

The cell has 56 atoms, and these vectors in Å, which fix the axes x, y and z and all fractional coordinates: a₁ = (5.9468, -0.0002, -0.0064); a₂ = (-0.0004, 6.5282, -0.0021); a₃ = (-0.3814, -1.7414, 17.5348). The ground state is that of r²SCAN+rVV10 in VASP, at 600 eV on a 6×5×2 mesh, with 212 valence electrons.

```
       N       E                     dE             d eps       ncg     rms          rms(c)
DAV:   1    -0.415443022188E+03   -0.41544E+03   -0.54578E+01 19544   0.125E+02    0.168E+01
DAV:   2    -0.431830823449E+03   -0.16388E+02   -0.25934E+02 18344   0.122E+02    0.220E+01
DAV:   3    -0.404993534092E+03    0.26837E+02   -0.11455E+02 19760   0.591E+01    0.880E+00
DAV:   4    -0.403616793690E+03    0.13767E+01   -0.69268E+00 20224   0.176E+01    0.690E+00
DAV:   5    -0.401981457340E+03    0.16353E+01   -0.13056E+00 19944   0.137E+01    0.487E+00
DAV:   6    -0.400795986448E+03    0.11855E+01   -0.15305E+00 20216   0.114E+01    0.217E+00
DAV:   7    -0.400685839519E+03    0.11015E+00   -0.71716E-01 20208   0.162E+01    0.961E-01
DAV:   8    -0.400692817305E+03   -0.69778E-02   -0.22356E-01 20224   0.321E+00    0.620E-01
DAV:   9    -0.400726323455E+03   -0.33506E-01   -0.68291E-02 20072   0.507E+00    0.946E-01
DAV:  10    -0.400688783871E+03    0.37540E-01   -0.85397E-02 20048   0.644E+00    0.326E-01
DAV:  11    -0.400693990378E+03   -0.52065E-02   -0.67958E-02 20224   0.358E+00    0.408E-01
DAV:  12    -0.400689747133E+03    0.42432E-02   -0.17979E-02 20224   0.125E+00    0.195E-01
DAV:  13    -0.400688626741E+03    0.11204E-02   -0.70446E-03 18944   0.100E+00    0.549E-02
DAV:  14    -0.400688927740E+03   -0.30100E-03   -0.18767E-03 17280   0.554E-01    0.758E-02
DAV:  15    -0.400688834941E+03    0.92799E-04   -0.97917E-04 16768   0.493E-01    0.475E-02
DAV:  16    -0.400688797151E+03    0.37790E-04   -0.25419E-04 14384   0.235E-01    0.296E-02
DAV:  17    -0.400688785755E+03    0.11396E-04   -0.12696E-04 13656   0.216E-01
   1 F= -.40068879E+03 E0= -.40066472E+03  d E =-.481400E-01
```

Its density was then held while many empty bands were found on other meshes. ε₂ is the sum of the squared dipoles of all the vertical transitions at each energy, broadened by Gaussians of 0.2 eV, and ε₁ follows from it by the Kramers–Kronig relation. This treats electrons and holes as independent, so it has no excitons, no local fields and no transitions that need a phonon. These are the optical run's main settings.

```
ENCUT = 600
NBANDS = 303
ISMEAR = 0
SIGMA = 0.2
METAGGA = R2SCAN
LUSE_VDW = True
BPARAM = 11.95
CPARAM = 0.0093
ICHARG = 11
LOPTICS = True
OMEGAMAX = 120
NEDOS = 12001
CSHIFT = 0.01
```

#### Convergence

Bands cross the Fermi level, so there is no gap, and the free electrons screen light with a plasma energy ωp, which their velocities at the Fermi level set. The run has no spin. Magnetic order or a larger cell, which it doesn't allow, could open a gap. A run is complete up to its top band's lowest level, measured from the Fermi level, and VASP rounds the number of bands up to suit its processors.

On the 5×5×2 mesh VASP gives this tensor of ωp², in eV²:

```
 plasma frequency squared (from intraband transitions)
       0.800      -0.018      -0.001
      -0.018      22.249      -0.007
      -0.001      -0.007       0.000
```

On the 6×5×2 mesh VASP gives this tensor of ωp², in eV²:

```
 plasma frequency squared (from intraband transitions)
       0.696      -0.003      -0.001
      -0.003      23.136      -0.007
      -0.001      -0.007       0.000
```

On the 6×6×2 mesh VASP gives this tensor of ωp², in eV²:

```
 plasma frequency squared (from intraband transitions)
       0.779      -0.001      -0.001
      -0.001       1.317      -0.000
      -0.001      -0.000       0.000
```

| Mesh | Distinct points | Bands | Complete to (eV) | ωp² along x (eV²) | Along y | Along z |
| --- | --- | --- | --- | --- | --- | --- |
| 5×5×2 | 26 | 304 | 20.25 | 0.80 | 22.25 | 0.00 |
| 6×5×2 | 32 | 304 | 20.23 | 0.70 | 23.14 | 0.00 |
| 6×6×2 | 40 | 304 | 20.26 | 0.78 | 1.32 | 0.00 |

A metal's sums are rough, so the meshes are averaged. The free electrons add −ωp² / (ω (ω + iγ)) to the tensor, with an assumed damping γ of 0.1 eV. VASP's mean ωp² is 5.442 eV², whose root is 2.33 eV. That is rough, and its filling is smeared by 0.2 eV. The calculation of the carriers, which interpolates the bands to a far denser mesh, gave principal plasma energies of 0.014, 0.936 and 3.349 eV. Those are used from here on, along their own axes: 0.014 eV along (0.00, 0.00, 1.00), 0.936 eV along (1.00, 0.00, 0.00) and 3.349 eV along (0.00, 1.00, 0.00).

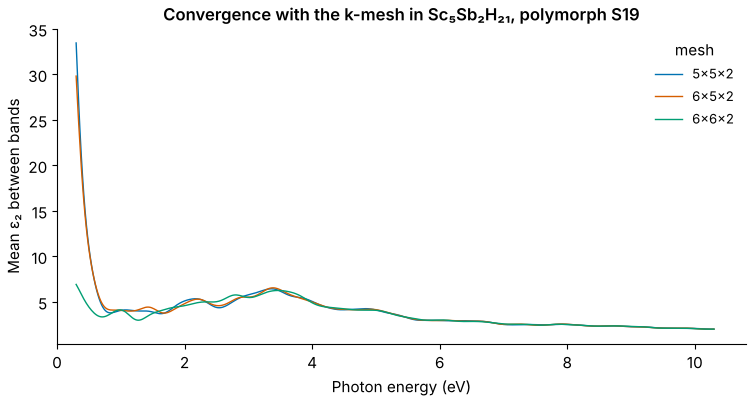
The mean ε₂ of transitions between bands on each k-mesh, as calculated, with no shift and no further smoothing.

#### The spectrum

 These are rows of VASP's imaginary part, every 0.1 eV and then every 0.5, on the 6×6×2 mesh, which has only the transitions between bands.

```
  frequency dependent IMAGINARY DIELECTRIC FUNCTION (independent particle, no local field effects) density-density
     E(ev)      X         Y         Z
    0.100000    7.297014    6.586523    0.984920
    0.200000    9.861534    9.884911    2.163575
    0.300000    7.574519    9.633325    3.586727
    0.400000    4.115812    7.719822    4.934120
    0.500000    2.087431    5.737649    5.507283
    0.600000    1.447894    4.674947    4.893719
    0.700000    1.445947    4.902197    3.731398
    0.800000    1.692318    5.867881    3.063947
    0.900000    1.994452    6.815195    3.054613
    1.000000    2.208098    7.067448    3.108019
    1.100000    2.392244    6.103918    2.766177
    1.200000    2.965555    4.433030    2.111731
    1.300000    4.187929    3.271150    1.581551
    1.400000    5.359880    3.171876    1.527194
    1.500000    5.528039    3.744776    1.961469
    1.600000    5.033542    4.367602    2.566636
    1.700000    4.939616    4.694413    2.950956
    1.800000    5.377991    4.674097    3.064571
    1.900000    5.764604    4.509780    3.167979
    2.000000    5.880340    4.520410    3.380433
    2.100000    5.867228    4.806041    3.605664
    2.200000    5.811634    5.160614    3.788369
    2.300000    5.764679    5.368011    3.879389
    2.400000    5.787964    5.470135    3.745830
    2.500000    5.961469    5.689005    3.433506
    2.600000    6.360366    6.115171    3.267367
    2.700000    6.752374    6.530944    3.516718
    2.800000    6.656922    6.585217    4.084283
    2.900000    6.042176    6.217308    4.680591
    3.000000    5.377272    5.821632    5.274005
    3.100000    4.899613    5.812654    6.012616
    3.200000    4.528585    6.216810    6.779726
    3.300000    4.318765    6.709306    7.268407
    3.400000    4.414841    6.887678    7.417038
    3.500000    4.702932    6.655743    7.417033
    3.600000    4.943067    6.271436    7.321907
    3.700000    5.084747    5.942051    7.010016
    3.800000    5.107619    5.645055    6.444775
    3.900000    4.932337    5.314029    5.747174
    4.000000    4.649832    4.967186    5.121124
    4.100000    4.425093    4.690144    4.727503
    4.200000    4.235986    4.539555    4.616068
    4.300000    4.008088    4.464148    4.695185
    4.400000    3.820663    4.377264    4.776528
    4.500000    3.744882    4.251016    4.753419
    4.600000    3.722717    4.096122    4.699935
    4.700000    3.703755    3.939305    4.725879
    4.800000    3.681239    3.824403    4.812243
    4.900000    3.619917    3.817454    4.879040
    5.000000    3.473259    3.922154    4.861400
    5.100000    3.273010    3.987380    4.699222
    5.200000    3.122734    3.882942    4.383224
    5.300000    3.065674    3.693841    3.993265
    5.400000    3.032241    3.566774    3.661201
    5.500000    2.951637    3.487431    3.448941
    5.600000    2.838452    3.349182    3.314367
    5.700000    2.736208    3.164061    3.246588
    5.800000    2.661397    3.050032    3.267710
    5.900000    2.632136    3.040633    3.330624
    6.000000    2.654458    3.062409    3.349658
    6.100000    2.688225    3.040155    3.286888
    6.200000    2.704998    2.938238    3.180587
    6.300000    2.732727    2.799502    3.095257
    6.400000    2.802648    2.717139    3.040271
    6.500000    2.887972    2.716493    2.974289
    6.600000    2.932680    2.741521    2.879545
    6.700000    2.928625    2.723925    2.780562
    6.800000    2.905143    2.618407    2.691904
    6.900000    2.888501    2.453723    2.604177
    7.000000    2.898907    2.330730    2.517541
    7.100000    2.938105    2.301329    2.434430
    7.200000    3.017305    2.305399    2.357261
    7.300000    3.133497    2.249694    2.293688
    7.400000    3.211571    2.124778    2.236941
    7.500000    3.217601    2.007730    2.184707
    7.600000    3.237042    1.953930    2.160683
    7.700000    3.327513    1.954427    2.184840
    7.800000    3.410252    1.979399    2.237158
    7.900000    3.364239    2.016479    2.273709
    8.000000    3.197426    2.074993    2.276995
    8.100000    3.048179    2.142274    2.250931
    8.200000    3.004948    2.154884    2.188758
    8.300000    3.047440    2.070302    2.095101
    8.400000    3.121983    1.942648    2.013661
    8.500000    3.183981    1.850934    1.994057
    8.600000    3.218802    1.804030    2.041502
    8.700000    3.219547    1.776983    2.118382
    8.800000    3.151710    1.761937    2.185674
    8.900000    3.026716    1.742196    2.233627
    9.000000    2.932273    1.688868    2.286322
    9.100000    2.891082    1.612130    2.362582
    9.200000    2.813987    1.544106    2.436476
    9.300000    2.654718    1.486846    2.481860
    9.400000    2.481340    1.435309    2.524344
    9.500000    2.362665    1.406205    2.585117
    9.600000    2.293899    1.419498    2.629277
    9.700000    2.249933    1.475356    2.621351
    9.800000    2.229750    1.544986    2.569417
    9.900000    2.221411    1.583791    2.502136
   10.000000    2.200744    1.580124    2.432183
   10.100000    2.172181    1.578777    2.346951
   10.200000    2.162513    1.629215    2.240458
   10.300000    2.194451    1.728403    2.134895
   10.500000    2.298047    1.872420    2.002140
   11.000000    2.264060    2.161064    1.859927
   11.500000    2.028887    1.936672    1.770370
   12.000000    1.603916    1.779027    1.762886
   12.500000    1.538409    1.531093    1.510162
   13.000000    1.135637    1.293438    1.183115
   13.500000    0.959395    1.066571    1.002294
   14.000000    0.846623    0.935128    0.909825
   14.500000    0.694633    0.814574    0.789291
   15.000000    0.630968    0.704412    0.699919
   15.500000    0.550819    0.633434    0.624808
   16.000000    0.471987    0.573322    0.580647
   16.500000    0.449931    0.480378    0.531749
   17.000000    0.421184    0.388164    0.454762
   17.500000    0.369060    0.343073    0.409429
   18.000000    0.310359    0.313603    0.360516
   18.500000    0.276056    0.282192    0.308555
   19.000000    0.252192    0.258522    0.287545
   19.500000    0.239759    0.232100    0.256376
   20.000000    0.218580    0.219503    0.242581
```

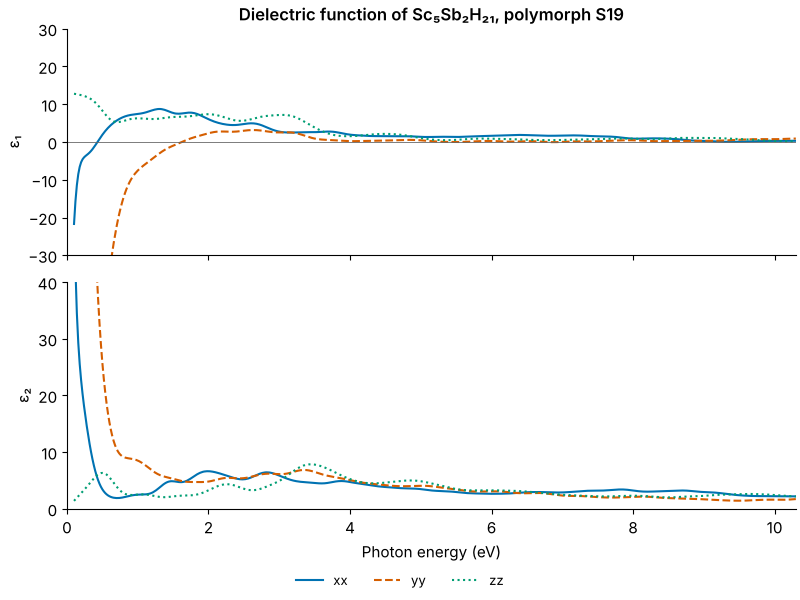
The real (top) and imaginary (bottom) diagonal parts of the dielectric tensor from independent transitions in r²SCAN+rVV10, with the free electrons' term. It is drawn from 0.1 eV, with the scales cut.

The table gives the tensor that results, in the axes above, each value as a mean over 0.02 eV. The complex index is n + ik = √ε, the absorption coefficient is α = 4πk/λ, and the reflectance face on is |(√ε − 1)/(√ε + 1)|². In the table n, k and α are those of the mean of the tensor's diagonal, and R is the mean over its three principal polarisations.

| Energy (eV) | ε₁ xx | ε₁ yy | ε₁ zz | ε₂ xx | ε₂ yy | ε₂ zz | n | k | α (1/µm) | R (%) |
| --- | --- | --- | --- | --- | --- | --- | --- | --- | --- | --- |
| 0.2 | -5.38 | -193.11 | 12.40 | 22.71 | 191.25 | 2.73 | 4.073 | 8.867 | 17.97 | 61.2 |
| 0.3 | -3.14 | -116.48 | 11.76 | 12.96 | 93.42 | 4.16 | 2.786 | 6.612 | 20.10 | 57.9 |
| 0.4 | -0.89 | -78.04 | 10.46 | 6.66 | 47.86 | 5.61 | 1.943 | 5.157 | 20.91 | 53.2 |
| 0.5 | 1.89 | -52.12 | 8.29 | 3.44 | 25.81 | 6.32 | 1.475 | 4.019 | 20.37 | 45.8 |
| 0.6 | 4.10 | -34.59 | 6.15 | 2.20 | 15.27 | 5.55 | 1.236 | 3.104 | 18.88 | 43.1 |
| 0.7 | 5.63 | -22.53 | 5.27 | 1.88 | 10.59 | 3.93 | 1.189 | 2.300 | 16.32 | 41.5 |
| 0.8 | 6.62 | -14.68 | 5.56 | 2.02 | 9.13 | 2.76 | 1.392 | 1.665 | 13.50 | 39.3 |
| 0.9 | 7.15 | -10.10 | 6.07 | 2.31 | 8.84 | 2.43 | 1.686 | 1.343 | 12.25 | 37.3 |
| 1.0 | 7.41 | -7.58 | 6.26 | 2.48 | 8.51 | 2.49 | 1.866 | 1.204 | 12.21 | 35.7 |
| 1.1 | 7.76 | -5.97 | 6.17 | 2.52 | 7.75 | 2.52 | 1.958 | 1.088 | 12.13 | 34.5 |
| 1.2 | 8.34 | -4.55 | 6.06 | 2.81 | 6.78 | 2.34 | 2.055 | 0.968 | 11.77 | 33.2 |
| 1.3 | 8.73 | -3.12 | 6.16 | 3.65 | 6.01 | 2.10 | 2.177 | 0.901 | 11.88 | 31.7 |
| 1.4 | 8.38 | -1.89 | 6.42 | 4.59 | 5.59 | 2.04 | 2.262 | 0.901 | 12.78 | 29.9 |
| 1.5 | 7.68 | -0.99 | 6.61 | 4.85 | 5.29 | 2.18 | 2.288 | 0.897 | 13.63 | 28.2 |
| 1.6 | 7.50 | -0.20 | 6.66 | 4.69 | 4.95 | 2.30 | 2.321 | 0.857 | 13.91 | 26.5 |
| 1.7 | 7.74 | 0.59 | 6.74 | 4.97 | 4.75 | 2.33 | 2.394 | 0.839 | 14.46 | 25.5 |
| 1.8 | 7.63 | 1.25 | 6.97 | 5.76 | 4.71 | 2.42 | 2.459 | 0.874 | 15.94 | 25.3 |
| 1.9 | 6.93 | 1.79 | 7.24 | 6.43 | 4.71 | 2.73 | 2.487 | 0.929 | 17.90 | 25.4 |
| 2.0 | 6.03 | 2.31 | 7.35 | 6.62 | 4.80 | 3.25 | 2.489 | 0.983 | 19.92 | 25.5 |
| 2.1 | 5.28 | 2.68 | 7.15 | 6.43 | 5.07 | 3.83 | 2.471 | 1.034 | 22.02 | 25.7 |
| 2.2 | 4.77 | 2.77 | 6.67 | 6.07 | 5.37 | 4.25 | 2.428 | 1.077 | 24.01 | 25.7 |
| 2.3 | 4.51 | 2.70 | 6.06 | 5.66 | 5.45 | 4.30 | 2.367 | 1.085 | 25.30 | 25.1 |
| 2.4 | 4.51 | 2.76 | 5.64 | 5.30 | 5.37 | 3.97 | 2.325 | 1.050 | 25.54 | 24.2 |
| 2.5 | 4.75 | 2.98 | 5.64 | 5.19 | 5.40 | 3.52 | 2.338 | 1.006 | 25.49 | 23.8 |
| 2.6 | 4.94 | 3.15 | 6.00 | 5.50 | 5.63 | 3.27 | 2.389 | 1.005 | 26.49 | 24.3 |
| 2.7 | 4.72 | 3.10 | 6.49 | 6.05 | 5.95 | 3.39 | 2.427 | 1.057 | 28.92 | 25.6 |
| 2.8 | 4.05 | 2.88 | 6.84 | 6.41 | 6.16 | 3.80 | 2.421 | 1.127 | 31.97 | 26.6 |
| 2.9 | 3.27 | 2.62 | 7.03 | 6.30 | 6.18 | 4.31 | 2.384 | 1.173 | 34.49 | 27.1 |
| 3.0 | 2.74 | 2.52 | 7.14 | 5.85 | 6.10 | 4.91 | 2.357 | 1.192 | 36.25 | 27.2 |
| 3.1 | 2.52 | 2.56 | 7.12 | 5.35 | 6.18 | 5.70 | 2.356 | 1.219 | 38.31 | 27.2 |
| 3.2 | 2.51 | 2.46 | 6.74 | 4.97 | 6.50 | 6.62 | 2.354 | 1.281 | 41.53 | 27.6 |
| 3.3 | 2.58 | 2.03 | 5.94 | 4.75 | 6.79 | 7.40 | 2.318 | 1.363 | 45.57 | 28.3 |
| 3.4 | 2.60 | 1.41 | 4.88 | 4.65 | 6.80 | 7.80 | 2.240 | 1.432 | 49.36 | 28.8 |
| 3.5 | 2.60 | 0.90 | 3.82 | 4.54 | 6.49 | 7.79 | 2.142 | 1.465 | 51.98 | 28.9 |
| 3.6 | 2.68 | 0.64 | 2.91 | 4.47 | 6.09 | 7.48 | 2.053 | 1.464 | 53.42 | 28.5 |
| 3.7 | 2.75 | 0.53 | 2.20 | 4.59 | 5.78 | 6.97 | 1.986 | 1.454 | 54.54 | 28.3 |
| 3.8 | 2.61 | 0.43 | 1.75 | 4.81 | 5.54 | 6.35 | 1.922 | 1.448 | 55.79 | 28.1 |
| 3.9 | 2.25 | 0.31 | 1.55 | 4.88 | 5.31 | 5.74 | 1.851 | 1.434 | 56.67 | 27.7 |
| 4.0 | 1.94 | 0.23 | 1.53 | 4.72 | 5.04 | 5.23 | 1.786 | 1.399 | 56.72 | 26.9 |
| 4.1 | 1.77 | 0.22 | 1.62 | 4.50 | 4.77 | 4.85 | 1.741 | 1.352 | 56.17 | 25.8 |
| 4.2 | 1.66 | 0.27 | 1.79 | 4.32 | 4.56 | 4.59 | 1.716 | 1.308 | 55.67 | 24.9 |
| 4.3 | 1.57 | 0.31 | 1.97 | 4.13 | 4.41 | 4.48 | 1.704 | 1.273 | 55.50 | 24.2 |
| 4.4 | 1.55 | 0.34 | 2.10 | 3.95 | 4.28 | 4.51 | 1.700 | 1.249 | 55.69 | 23.7 |
| 4.5 | 1.55 | 0.37 | 2.14 | 3.83 | 4.15 | 4.61 | 1.698 | 1.236 | 56.39 | 23.4 |
| 4.6 | 1.53 | 0.42 | 2.09 | 3.74 | 4.04 | 4.74 | 1.693 | 1.233 | 57.46 | 23.2 |
| 4.7 | 1.52 | 0.49 | 1.94 | 3.64 | 3.98 | 4.88 | 1.687 | 1.235 | 58.82 | 23.1 |
| 4.8 | 1.52 | 0.55 | 1.70 | 3.59 | 3.98 | 4.98 | 1.676 | 1.247 | 60.67 | 23.2 |
| 4.9 | 1.46 | 0.54 | 1.37 | 3.56 | 4.02 | 4.98 | 1.652 | 1.267 | 62.93 | 23.6 |
| 5.0 | 1.36 | 0.44 | 1.04 | 3.46 | 4.06 | 4.85 | 1.609 | 1.282 | 64.98 | 23.9 |
| 5.1 | 1.31 | 0.27 | 0.76 | 3.30 | 4.02 | 4.62 | 1.555 | 1.279 | 66.13 | 23.8 |
| 5.2 | 1.35 | 0.13 | 0.58 | 3.17 | 3.89 | 4.32 | 1.507 | 1.259 | 66.38 | 23.5 |
| 5.3 | 1.38 | 0.04 | 0.48 | 3.12 | 3.72 | 4.02 | 1.468 | 1.233 | 66.23 | 23.1 |
| 5.4 | 1.34 | 0.01 | 0.48 | 3.06 | 3.56 | 3.72 | 1.434 | 1.202 | 65.81 | 22.5 |
| 5.5 | 1.32 | -0.01 | 0.56 | 2.94 | 3.39 | 3.48 | 1.405 | 1.163 | 64.85 | 21.6 |
| 5.6 | 1.37 | 0.02 | 0.68 | 2.81 | 3.22 | 3.32 | 1.393 | 1.118 | 63.47 | 20.6 |
| 5.7 | 1.45 | 0.11 | 0.81 | 2.73 | 3.08 | 3.25 | 1.398 | 1.080 | 62.40 | 19.7 |
| 5.8 | 1.52 | 0.21 | 0.88 | 2.69 | 3.03 | 3.24 | 1.411 | 1.059 | 62.25 | 19.1 |
| 5.9 | 1.58 | 0.27 | 0.90 | 2.66 | 3.04 | 3.26 | 1.421 | 1.051 | 62.82 | 18.9 |
| 6.0 | 1.65 | 0.26 | 0.87 | 2.64 | 3.06 | 3.26 | 1.424 | 1.049 | 63.77 | 18.9 |
| 6.1 | 1.72 | 0.19 | 0.82 | 2.64 | 3.06 | 3.23 | 1.419 | 1.049 | 64.88 | 19.0 |
| 6.2 | 1.79 | 0.11 | 0.78 | 2.67 | 2.98 | 3.19 | 1.409 | 1.046 | 65.73 | 19.2 |
| 6.3 | 1.85 | 0.09 | 0.73 | 2.73 | 2.84 | 3.16 | 1.402 | 1.038 | 66.29 | 19.1 |
| 6.4 | 1.86 | 0.15 | 0.65 | 2.82 | 2.74 | 3.12 | 1.399 | 1.034 | 67.08 | 19.0 |
| 6.5 | 1.82 | 0.22 | 0.57 | 2.91 | 2.74 | 3.03 | 1.394 | 1.037 | 68.30 | 19.0 |
| 6.6 | 1.75 | 0.19 | 0.53 | 2.95 | 2.78 | 2.92 | 1.382 | 1.043 | 69.75 | 19.1 |
| 6.7 | 1.68 | 0.08 | 0.49 | 2.94 | 2.77 | 2.81 | 1.359 | 1.046 | 71.00 | 19.3 |
| 6.8 | 1.64 | -0.03 | 0.47 | 2.91 | 2.65 | 2.69 | 1.329 | 1.035 | 71.33 | 19.3 |
| 6.9 | 1.65 | -0.05 | 0.48 | 2.87 | 2.47 | 2.56 | 1.307 | 1.007 | 70.44 | 18.8 |
| 7.0 | 1.70 | 0.02 | 0.53 | 2.88 | 2.32 | 2.46 | 1.306 | 0.977 | 69.33 | 18.0 |
| 7.1 | 1.74 | 0.11 | 0.58 | 2.94 | 2.26 | 2.39 | 1.317 | 0.961 | 69.18 | 17.5 |
| 7.2 | 1.73 | 0.15 | 0.62 | 3.04 | 2.25 | 2.34 | 1.325 | 0.960 | 70.03 | 17.3 |
| 7.3 | 1.67 | 0.14 | 0.66 | 3.13 | 2.22 | 2.28 | 1.322 | 0.962 | 71.18 | 17.3 |
| 7.4 | 1.57 | 0.14 | 0.70 | 3.18 | 2.14 | 2.23 | 1.313 | 0.958 | 71.87 | 17.2 |
| 7.5 | 1.50 | 0.19 | 0.76 | 3.19 | 2.05 | 2.19 | 1.308 | 0.946 | 71.95 | 16.7 |
| 7.6 | 1.47 | 0.26 | 0.83 | 3.22 | 1.99 | 2.17 | 1.315 | 0.936 | 72.13 | 16.3 |
| 7.7 | 1.40 | 0.34 | 0.89 | 3.31 | 1.97 | 2.19 | 1.326 | 0.939 | 73.26 | 16.1 |
| 7.8 | 1.24 | 0.41 | 0.92 | 3.39 | 1.99 | 2.23 | 1.330 | 0.954 | 75.43 | 16.3 |
| 7.9 | 1.02 | 0.45 | 0.91 | 3.37 | 2.04 | 2.28 | 1.318 | 0.971 | 77.73 | 16.6 |
| 8.0 | 0.88 | 0.45 | 0.86 | 3.22 | 2.10 | 2.29 | 1.298 | 0.977 | 79.24 | 16.8 |
| 8.1 | 0.87 | 0.38 | 0.80 | 3.07 | 2.15 | 2.27 | 1.279 | 0.975 | 80.04 | 16.9 |
| 8.2 | 0.93 | 0.28 | 0.76 | 3.01 | 2.13 | 2.21 | 1.263 | 0.969 | 80.54 | 16.9 |
| 8.3 | 0.96 | 0.21 | 0.76 | 3.04 | 2.03 | 2.11 | 1.250 | 0.959 | 80.64 | 16.7 |
| 8.4 | 0.93 | 0.21 | 0.82 | 3.10 | 1.94 | 2.03 | 1.245 | 0.945 | 80.48 | 16.4 |
| 8.5 | 0.86 | 0.24 | 0.93 | 3.15 | 1.88 | 2.00 | 1.248 | 0.938 | 80.83 | 16.1 |
| 8.6 | 0.76 | 0.26 | 1.02 | 3.20 | 1.84 | 2.04 | 1.252 | 0.942 | 82.11 | 16.2 |
| 8.7 | 0.61 | 0.27 | 1.07 | 3.22 | 1.80 | 2.11 | 1.247 | 0.953 | 84.00 | 16.5 |
| 8.8 | 0.44 | 0.28 | 1.07 | 3.16 | 1.76 | 2.18 | 1.231 | 0.960 | 85.58 | 16.7 |
| 8.9 | 0.33 | 0.28 | 1.07 | 3.04 | 1.71 | 2.22 | 1.214 | 0.956 | 86.24 | 16.8 |
| 9.0 | 0.28 | 0.29 | 1.09 | 2.94 | 1.66 | 2.27 | 1.206 | 0.950 | 86.65 | 16.7 |
| 9.1 | 0.21 | 0.31 | 1.08 | 2.89 | 1.60 | 2.36 | 1.200 | 0.951 | 87.76 | 16.8 |
| 9.2 | 0.11 | 0.34 | 1.02 | 2.80 | 1.53 | 2.45 | 1.184 | 0.954 | 89.00 | 16.9 |
| 9.3 | 0.04 | 0.40 | 0.94 | 2.65 | 1.47 | 2.50 | 1.165 | 0.947 | 89.26 | 16.8 |
| 9.4 | 0.04 | 0.48 | 0.87 | 2.50 | 1.43 | 2.53 | 1.155 | 0.932 | 88.78 | 16.3 |
| 9.5 | 0.08 | 0.58 | 0.79 | 2.38 | 1.42 | 2.58 | 1.154 | 0.921 | 88.67 | 15.9 |
| 9.6 | 0.14 | 0.67 | 0.68 | 2.30 | 1.44 | 2.61 | 1.155 | 0.917 | 89.21 | 15.7 |
| 9.7 | 0.20 | 0.73 | 0.55 | 2.25 | 1.50 | 2.60 | 1.154 | 0.917 | 90.11 | 15.7 |
| 9.8 | 0.25 | 0.75 | 0.44 | 2.23 | 1.56 | 2.56 | 1.151 | 0.920 | 91.38 | 15.8 |
| 9.9 | 0.27 | 0.73 | 0.34 | 2.23 | 1.60 | 2.50 | 1.141 | 0.925 | 92.79 | 16.0 |
| 10.0 | 0.27 | 0.73 | 0.25 | 2.22 | 1.59 | 2.42 | 1.127 | 0.923 | 93.53 | 16.1 |
| 10.1 | 0.27 | 0.78 | 0.19 | 2.20 | 1.58 | 2.33 | 1.116 | 0.912 | 93.39 | 15.9 |
| 10.2 | 0.29 | 0.85 | 0.16 | 2.18 | 1.61 | 2.23 | 1.116 | 0.901 | 93.14 | 15.7 |
| 10.5 | 0.30 | 0.85 | 0.13 | 2.24 | 1.91 | 2.03 | 1.125 | 0.916 | 97.48 | 16.3 |
| 11.0 | 0.04 | 0.51 | 0.20 | 2.26 | 2.10 | 1.85 | 1.082 | 0.957 | 106.75 | 17.7 |
| 11.5 | -0.28 | 0.18 | 0.14 | 2.03 | 1.95 | 1.76 | 0.981 | 0.975 | 113.62 | 19.6 |
| 12.0 | -0.36 | -0.02 | 0.04 | 1.61 | 1.73 | 1.77 | 0.894 | 0.954 | 116.02 | 20.7 |
| 12.5 | -0.33 | -0.15 | -0.18 | 1.52 | 1.53 | 1.51 | 0.811 | 0.937 | 118.65 | 22.0 |
| 13.0 | -0.39 | -0.15 | -0.20 | 1.16 | 1.30 | 1.20 | 0.707 | 0.864 | 113.78 | 22.9 |
| 13.5 | -0.24 | -0.13 | -0.08 | 0.95 | 1.07 | 0.99 | 0.658 | 0.763 | 104.34 | 21.1 |
| 14.0 | -0.16 | -0.11 | -0.01 | 0.84 | 0.95 | 0.91 | 0.637 | 0.707 | 100.33 | 20.0 |
| 14.5 | -0.07 | -0.01 | 0.03 | 0.70 | 0.83 | 0.80 | 0.616 | 0.631 | 92.70 | 18.3 |
| 15.0 | 0.00 | -0.02 | 0.10 | 0.63 | 0.73 | 0.70 | 0.596 | 0.574 | 87.25 | 17.2 |
| 15.5 | 0.07 | 0.04 | 0.14 | 0.55 | 0.62 | 0.62 | 0.586 | 0.509 | 79.99 | 15.6 |
| 16.0 | 0.16 | 0.09 | 0.21 | 0.48 | 0.56 | 0.59 | 0.598 | 0.454 | 73.69 | 13.5 |
| 16.5 | 0.21 | 0.13 | 0.21 | 0.46 | 0.46 | 0.53 | 0.592 | 0.406 | 67.96 | 12.4 |
| 17.0 | 0.25 | 0.19 | 0.25 | 0.41 | 0.38 | 0.46 | 0.595 | 0.351 | 60.48 | 10.9 |
| 17.5 | 0.27 | 0.28 | 0.30 | 0.37 | 0.33 | 0.40 | 0.612 | 0.301 | 53.46 | 9.0 |
| 18.0 | 0.32 | 0.34 | 0.34 | 0.31 | 0.31 | 0.36 | 0.634 | 0.260 | 47.37 | 7.4 |
| 18.5 | 0.38 | 0.38 | 0.38 | 0.27 | 0.29 | 0.31 | 0.655 | 0.223 | 41.73 | 6.0 |
| 19.0 | 0.43 | 0.42 | 0.43 | 0.26 | 0.27 | 0.29 | 0.681 | 0.198 | 38.09 | 4.9 |
| 19.5 | 0.47 | 0.45 | 0.47 | 0.24 | 0.24 | 0.26 | 0.703 | 0.176 | 34.71 | 4.1 |
| 20.0 | 0.50 | 0.48 | 0.51 | 0.22 | 0.22 | 0.25 | 0.722 | 0.158 | 31.95 | 3.4 |

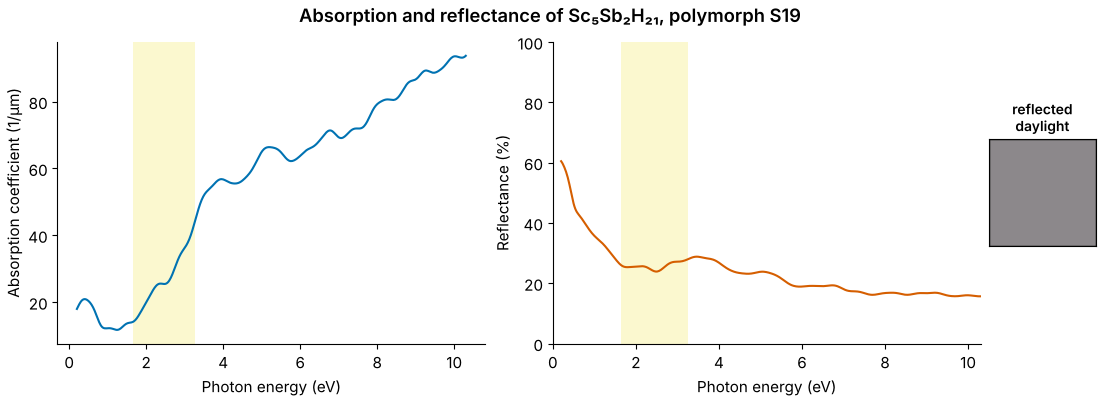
The absorption coefficient of the mean permittivity (left), and the reflectance face on as a mean over polarisations, smoothed by 0.05 eV (middle). Yellow marks the visible range. The square is the colour of reflected daylight.

Reflected daylight has the CIELAB coordinates L* 57, a* 2, b* -1, which is grey.

These are the most prominent peaks of the mean ε₂ between bands below 10 eV, after smoothing by 0.1 eV.

| Energy (eV) | ε₂ |
| --- | --- |
| 3.40 | 6.30 |

#### Energy loss and films

A fast electron loses energy in proportion to −Im(1/ε), which peaks at a plasmon, where ε₁ passes through zero. A peak at which ε₁ stays far from zero comes from transitions between bands, and the main plasmon can lie above the range shown. Local fields, which are left out, move such peaks.

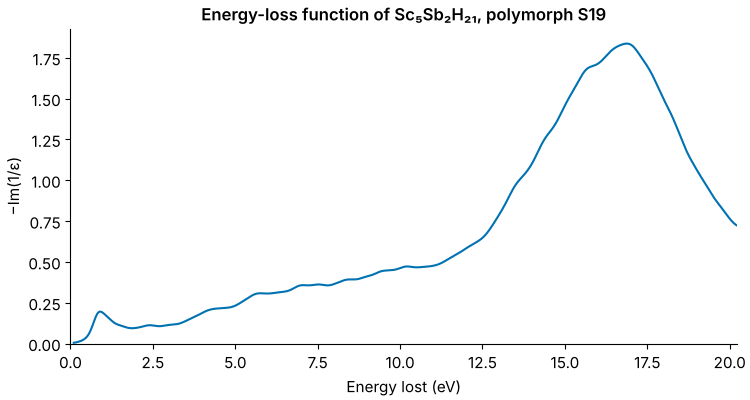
The loss function of the mean permittivity, as fast electrons would see it at small angles, smoothed by 0.1 eV.

| Peak (eV) | −Im(1/ε) | ε₁ there | ε₂ there |
| --- | --- | --- | --- |
| 16.88 | 1.84 | 0.22 | 0.43 |

A free-standing film of thickness d passes the share |(1 − r²) e^(iδ) / (1 − r² e^(2iδ))|² of the light, with r = (√ε − 1)/(√ε + 1) and δ = 2π √ε d/λ. The table gives it in %, for the mean permittivity.

| Wavelength (nm) | 5 nm | 20 nm | 50 nm |
| --- | --- | --- | --- |
| 193 | 65.5 | 24.8 | 3.6 |
| 248 | 62.8 | 22.8 | 3.7 |
| 355 | 61.1 | 22.6 | 5.6 |
| 405 | 66.7 | 28.2 | 10.4 |
| 486 | 74.6 | 37.3 | 17.2 |
| 589 | 76.8 | 40.2 | 18.9 |
| 656 | 80.5 | 45.8 | 22.9 |
| 1064 | 88.9 | 64.6 | 38.9 |
| 1550 | 91.2 | 70.5 | 44.9 |
| 2500 | 85.7 | 53.8 | 23.4 |

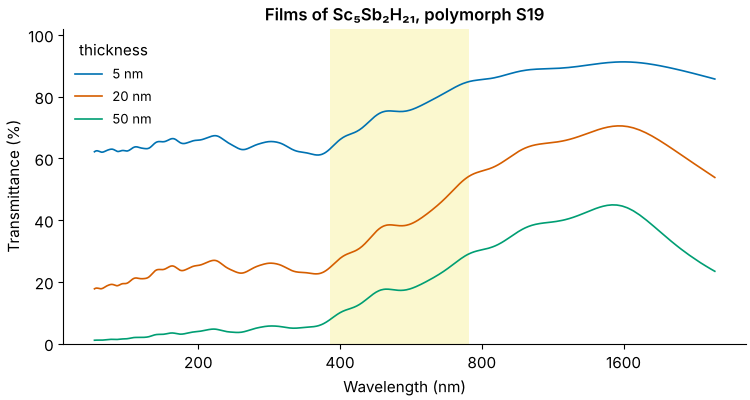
The transmittance of free-standing films of fine grains. Yellow marks the visible range.

#### Error bars

Each value was found again on each mesh alone. Its error bar is their standard deviation. The meshes are close to each other, and all have the same count along a₃, so that covers only part of the sampling's error, and not the smearing, the functional or the assumed damping. Every mesh has the carriers' plasma energies, whose own error is left out.

|  | Value | 5×5×2 | 6×5×2 | 6×6×2 | ± |
| --- | --- | --- | --- | --- | --- |
| Plasma edge along x, where ε₁ first rises through zero (eV) | 0.43 | 0.46 | 0.44 | 0.39 | 0.04 |
| Plasma edge along y, where ε₁ first rises through zero (eV) | 1.62 | 1.78 | 1.70 | 1.35 | 0.23 |
| Reflectance at 193 nm (%) | 19.0 | 19.5 | 19.0 | 18.6 | 0.4 |
| Reflectance at 450 nm (%) | 26.2 | 25.3 | 25.9 | 27.5 | 1.2 |
| Reflectance at 589 nm (%) | 25.7 | 26.7 | 26.2 | 24.7 | 1.1 |
| Reflectance at 1550 nm (%) | 39.3 | 40.3 | 39.8 | 36.1 | 2.2 |

#### Limits

n, k, α, the loss function and the films use the plain mean of ε, which is rough wherever ε₁ has unlike signs along the axes.



Further known sources of error: the limited number of empty bands.

## Fermi surface and conduction of Sc5Sb2H21 (S19)

The bands are VASP's, in r²SCAN, with a Hubbard U where the polymorph has one.

The values are those of state S19, which stands for the polymorph.

The cell, in Å, is the one relaxed in r²SCAN+rVV10, with 56 atoms. Tensors are in its Cartesian frame.

```
    5.9468    -0.0002    -0.0064
   -0.0004     6.5282    -0.0021
   -0.3814    -1.7414    17.5348
```

The density was found in r²SCAN without spin polarisation or U, in VASP, with plane waves to 500 eV on a 6×5×2 mesh. The levels were then calculated on a 12×10×4 mesh, at 244 distinct points, and BoltzTraP2's Fourier series carried them to an 81×75×27 one. All that took 13097 s on 16 CPUs (AMD EPYC). These are the levels of the 7 bands that come nearest to the Fermi level, in eV from VASP's value of it, at the 120 points where one is nearest.

| k | Band 106 | Band 107 | Band 108 | Band 109 | Band 110 | Band 111 | Band 112 |
| --- | --- | --- | --- | --- | --- | --- | --- |
| (0.25, 0.5, 0) | −0.715 | −0.659 | 0.004 | 0.189 | 0.451 | 0.519 | 0.865 |
| (0.25, 0.5, 0.25) | −0.715 | −0.659 | 0.004 | 0.189 | 0.451 | 0.519 | 0.866 |
| (−0.25, 0.5, 0.25) | −0.715 | −0.659 | 0.004 | 0.188 | 0.451 | 0.519 | 0.865 |
| (0.25, 0.5, 0.5) | −0.715 | −0.659 | 0.004 | 0.188 | 0.451 | 0.519 | 0.865 |
| (0.5, 0, 0) | −0.005 | 0.259 | 0.376 | 0.607 | 0.632 | 0.828 | 0.845 |
| (0.5, 0.4, 0) | −0.959 | −0.005 | 0.397 | 0.513 | 0.775 | 0.821 | 0.867 |
| (0.5, 0, 0.25) | −0.005 | 0.260 | 0.376 | 0.607 | 0.630 | 0.827 | 0.845 |
| (0.5, 0.4, 0.25) | −0.959 | −0.005 | 0.397 | 0.513 | 0.775 | 0.822 | 0.867 |
| (0.5, −0.4, 0.25) | −0.959 | −0.005 | 0.396 | 0.514 | 0.774 | 0.821 | 0.866 |
| (0.5, 0, 0.5) | −0.005 | 0.261 | 0.377 | 0.607 | 0.627 | 0.826 | 0.845 |
| (0.5, 0.4, 0.5) | −0.959 | −0.005 | 0.396 | 0.514 | 0.775 | 0.822 | 0.866 |
| (0, 0.2, 0) | 0.006 | 0.174 | 0.257 | 0.415 | 0.575 | 0.629 | 0.703 |
| (−0.417, 0.4, 0) | −0.970 | −0.006 | 0.357 | 0.472 | 0.658 | 0.759 | 0.813 |
| (0, 0.2, 0.25) | 0.006 | 0.174 | 0.257 | 0.415 | 0.575 | 0.629 | 0.703 |
| (−0.417, 0.4, 0.25) | −0.970 | −0.006 | 0.357 | 0.472 | 0.658 | 0.759 | 0.813 |
| (0.417, −0.4, 0.25) | −0.970 | −0.006 | 0.356 | 0.473 | 0.657 | 0.759 | 0.813 |
| (0, −0.2, 0.25) | 0.006 | 0.174 | 0.256 | 0.415 | 0.575 | 0.629 | 0.704 |
| (0, 0.2, 0.5) | 0.006 | 0.174 | 0.256 | 0.415 | 0.575 | 0.629 | 0.703 |
| (−0.417, 0.4, 0.5) | −0.970 | −0.006 | 0.357 | 0.472 | 0.657 | 0.759 | 0.813 |
| (0.417, 0.4, 0) | −0.969 | −0.007 | 0.356 | 0.474 | 0.657 | 0.759 | 0.814 |
| (0.417, 0.4, 0.25) | −0.969 | −0.007 | 0.356 | 0.474 | 0.657 | 0.759 | 0.814 |
| (−0.417, −0.4, 0.25) | −0.969 | −0.007 | 0.356 | 0.475 | 0.657 | 0.759 | 0.814 |
| (0.417, 0.4, 0.5) | −0.969 | −0.007 | 0.356 | 0.475 | 0.657 | 0.759 | 0.813 |
| (−0.333, 0.4, 0) | −1.000 | −0.010 | 0.210 | 0.395 | 0.484 | 0.647 | 0.804 |
| (−0.333, 0.4, 0.25) | −1.000 | −0.010 | 0.210 | 0.395 | 0.484 | 0.647 | 0.804 |
| (0.333, −0.4, 0.25) | −1.000 | −0.010 | 0.210 | 0.395 | 0.484 | 0.647 | 0.804 |
| (−0.333, 0.4, 0.5) | −1.000 | −0.010 | 0.210 | 0.394 | 0.484 | 0.647 | 0.804 |
| (0.333, 0.4, 0) | −0.998 | −0.011 | 0.212 | 0.394 | 0.484 | 0.648 | 0.804 |
| (−0.333, −0.4, 0.25) | −0.998 | −0.011 | 0.212 | 0.395 | 0.484 | 0.648 | 0.804 |
| (0.333, 0.4, 0.5) | −0.998 | −0.011 | 0.212 | 0.395 | 0.484 | 0.648 | 0.804 |
| (0.333, 0.4, 0.25) | −0.998 | −0.012 | 0.212 | 0.394 | 0.484 | 0.648 | 0.804 |
| (0.167, −0.3, 0.25) | −0.381 | −0.013 | 0.192 | 0.360 | 0.460 | 0.526 | 0.780 |
| (−0.167, −0.3, 0.25) | −0.381 | −0.013 | 0.191 | 0.360 | 0.461 | 0.526 | 0.781 |
| (0.167, 0.3, 0.5) | −0.381 | −0.013 | 0.191 | 0.360 | 0.461 | 0.525 | 0.781 |
| (−0.167, 0.3, 0.5) | −0.381 | −0.013 | 0.192 | 0.360 | 0.460 | 0.525 | 0.780 |
| (0.167, 0.3, 0) | −0.381 | −0.014 | 0.191 | 0.360 | 0.461 | 0.526 | 0.781 |
| (−0.167, 0.3, 0) | −0.381 | −0.014 | 0.192 | 0.360 | 0.460 | 0.525 | 0.780 |
| (0.167, 0.3, 0.25) | −0.381 | −0.014 | 0.191 | 0.360 | 0.460 | 0.525 | 0.781 |
| (−0.167, 0.3, 0.25) | −0.381 | −0.014 | 0.192 | 0.360 | 0.460 | 0.525 | 0.780 |
| (0.417, 0.2, 0) | 0.022 | 0.299 | 0.477 | 0.580 | 0.680 | 0.770 | 0.840 |
| (0.417, 0.2, 0.25) | 0.022 | 0.300 | 0.477 | 0.580 | 0.680 | 0.767 | 0.839 |
| (−0.417, −0.2, 0.25) | 0.022 | 0.300 | 0.477 | 0.581 | 0.680 | 0.769 | 0.839 |
| (−0.417, 0.2, 0) | 0.023 | 0.300 | 0.477 | 0.579 | 0.679 | 0.770 | 0.843 |
| (−0.417, 0.2, 0.25) | 0.023 | 0.300 | 0.476 | 0.578 | 0.679 | 0.769 | 0.842 |
| (0.417, −0.2, 0.25) | 0.023 | 0.301 | 0.476 | 0.578 | 0.679 | 0.768 | 0.842 |
| (0.417, 0.2, 0.5) | 0.023 | 0.300 | 0.477 | 0.580 | 0.679 | 0.767 | 0.839 |
| (−0.417, 0.2, 0.5) | 0.023 | 0.301 | 0.476 | 0.578 | 0.678 | 0.767 | 0.841 |
| (0.417, 0, 0) | 0.024 | 0.235 | 0.406 | 0.631 | 0.728 | 0.758 | 0.836 |
| (0.417, 0, 0.25) | 0.024 | 0.236 | 0.407 | 0.629 | 0.729 | 0.757 | 0.836 |
| (−0.417, 0, 0.25) | 0.024 | 0.237 | 0.406 | 0.629 | 0.728 | 0.758 | 0.836 |
| (0.417, 0, 0.5) | 0.024 | 0.237 | 0.407 | 0.626 | 0.728 | 0.756 | 0.836 |
| (0.5, 0.2, 0) | 0.025 | 0.334 | 0.504 | 0.572 | 0.688 | 0.812 | 0.894 |
| (0.5, 0.2, 0.25) | 0.025 | 0.335 | 0.504 | 0.571 | 0.688 | 0.809 | 0.895 |
| (0.5, −0.2, 0.25) | 0.025 | 0.335 | 0.504 | 0.572 | 0.688 | 0.809 | 0.895 |
| (0.5, 0.2, 0.5) | 0.025 | 0.335 | 0.504 | 0.571 | 0.688 | 0.806 | 0.895 |
| (−0.25, 0.4, 0) | −1.044 | −0.026 | 0.040 | 0.228 | 0.441 | 0.538 | 0.842 |
| (−0.25, 0.4, 0.25) | −1.044 | −0.026 | 0.040 | 0.228 | 0.441 | 0.538 | 0.842 |
| (0.25, −0.4, 0.25) | −1.044 | −0.026 | 0.041 | 0.228 | 0.441 | 0.538 | 0.842 |
| (−0.25, 0.4, 0.5) | −1.044 | −0.026 | 0.041 | 0.228 | 0.441 | 0.537 | 0.842 |
| (0.25, 0.4, 0) | −1.043 | −0.028 | 0.041 | 0.228 | 0.441 | 0.538 | 0.843 |
| (0.25, 0.4, 0.25) | −1.043 | −0.028 | 0.041 | 0.228 | 0.441 | 0.538 | 0.842 |
| (−0.25, −0.4, 0.25) | −1.043 | −0.028 | 0.041 | 0.227 | 0.442 | 0.537 | 0.843 |
| (0.25, 0.4, 0.5) | −1.043 | −0.028 | 0.041 | 0.227 | 0.442 | 0.537 | 0.842 |
| (0.167, −0.4, 0.25) | −1.101 | −0.119 | −0.032 | 0.110 | 0.405 | 0.457 | 0.796 |
| (−0.167, 0.4, 0) | −1.102 | −0.119 | −0.033 | 0.111 | 0.405 | 0.457 | 0.796 |
| (−0.167, 0.4, 0.25) | −1.102 | −0.119 | −0.033 | 0.111 | 0.405 | 0.457 | 0.796 |
| (−0.167, 0.4, 0.5) | −1.101 | −0.119 | −0.033 | 0.110 | 0.405 | 0.457 | 0.796 |
| (−0.167, −0.4, 0.25) | −1.101 | −0.118 | −0.034 | 0.111 | 0.405 | 0.458 | 0.796 |
| (0.167, 0.4, 0) | −1.101 | −0.119 | −0.035 | 0.111 | 0.405 | 0.458 | 0.796 |
| (0.167, 0.4, 0.25) | −1.101 | −0.118 | −0.035 | 0.111 | 0.405 | 0.457 | 0.796 |
| (0.167, 0.4, 0.5) | −1.101 | −0.118 | −0.035 | 0.111 | 0.405 | 0.458 | 0.796 |
| (0.083, 0.5, 0) | −0.733 | −0.677 | −0.243 | −0.036 | 0.315 | 0.437 | 0.765 |
| (0.083, 0.5, 0.25) | −0.733 | −0.677 | −0.242 | −0.036 | 0.315 | 0.437 | 0.766 |
| (−0.083, 0.5, 0.25) | −0.733 | −0.677 | −0.242 | −0.036 | 0.315 | 0.437 | 0.765 |
| (0.083, 0.5, 0.5) | −0.733 | −0.677 | −0.242 | −0.036 | 0.315 | 0.437 | 0.766 |
| (0.333, 0.2, 0) | 0.038 | 0.239 | 0.446 | 0.566 | 0.630 | 0.680 | 0.770 |
| (0.333, 0.2, 0.25) | 0.038 | 0.240 | 0.446 | 0.565 | 0.630 | 0.680 | 0.768 |
| (−0.333, −0.2, 0.25) | 0.038 | 0.240 | 0.446 | 0.566 | 0.630 | 0.680 | 0.769 |
| (0.333, 0.2, 0.5) | 0.038 | 0.241 | 0.446 | 0.565 | 0.630 | 0.680 | 0.767 |
| (0.083, 0.2, 0) | 0.039 | 0.190 | 0.277 | 0.426 | 0.447 | 0.673 | 0.787 |
| (−0.333, 0.2, 0) | 0.039 | 0.240 | 0.446 | 0.564 | 0.630 | 0.680 | 0.771 |
| (−0.083, 0.2, 0) | 0.039 | 0.191 | 0.277 | 0.425 | 0.447 | 0.672 | 0.785 |
| (0.083, 0.2, 0.25) | 0.039 | 0.191 | 0.277 | 0.426 | 0.447 | 0.672 | 0.787 |
| (−0.333, 0.2, 0.25) | 0.039 | 0.241 | 0.446 | 0.563 | 0.630 | 0.679 | 0.771 |
| (−0.083, 0.2, 0.25) | 0.039 | 0.191 | 0.277 | 0.425 | 0.447 | 0.672 | 0.785 |
| (0.333, −0.2, 0.25) | 0.039 | 0.241 | 0.446 | 0.563 | 0.630 | 0.680 | 0.769 |
| (−0.083, −0.2, 0.25) | 0.039 | 0.191 | 0.276 | 0.426 | 0.447 | 0.673 | 0.787 |
| (0.083, 0.2, 0.5) | 0.039 | 0.191 | 0.276 | 0.426 | 0.447 | 0.672 | 0.787 |
| (−0.333, 0.2, 0.5) | 0.039 | 0.242 | 0.446 | 0.562 | 0.630 | 0.679 | 0.769 |
| (0.083, −0.2, 0.25) | 0.040 | 0.191 | 0.277 | 0.425 | 0.447 | 0.672 | 0.785 |
| (−0.083, 0.2, 0.5) | 0.040 | 0.191 | 0.277 | 0.425 | 0.447 | 0.672 | 0.785 |
| (0, −0.4, 0.25) | −1.185 | −0.238 | −0.057 | 0.042 | 0.310 | 0.457 | 0.637 |
| (0, 0.4, 0.5) | −1.185 | −0.238 | −0.058 | 0.042 | 0.310 | 0.457 | 0.637 |
| (0, 0.4, 0) | −1.185 | −0.239 | −0.058 | 0.043 | 0.310 | 0.457 | 0.637 |
| (0, 0.4, 0.25) | −1.185 | −0.238 | −0.058 | 0.043 | 0.310 | 0.457 | 0.636 |
| (0.167, 0.5, 0) | −0.725 | −0.669 | −0.154 | 0.048 | 0.401 | 0.444 | 0.837 |
| (0.167, 0.5, 0.25) | −0.725 | −0.669 | −0.154 | 0.048 | 0.400 | 0.444 | 0.837 |
| (−0.167, 0.5, 0.25) | −0.725 | −0.669 | −0.154 | 0.048 | 0.400 | 0.445 | 0.837 |
| (0.167, 0.5, 0.5) | −0.725 | −0.669 | −0.154 | 0.048 | 0.400 | 0.444 | 0.837 |
| (0.083, 0.4, 0) | −1.159 | −0.208 | −0.054 | 0.058 | 0.335 | 0.454 | 0.689 |
| (−0.083, 0.4, 0) | −1.159 | −0.208 | −0.054 | 0.058 | 0.336 | 0.454 | 0.688 |
| (0.083, 0.4, 0.25) | −1.158 | −0.208 | −0.054 | 0.058 | 0.335 | 0.454 | 0.689 |
| (−0.083, 0.4, 0.25) | −1.159 | −0.207 | −0.054 | 0.058 | 0.335 | 0.453 | 0.688 |
| (0.083, −0.4, 0.25) | −1.159 | −0.207 | −0.054 | 0.058 | 0.335 | 0.453 | 0.689 |
| (−0.083, −0.4, 0.25) | −1.158 | −0.208 | −0.054 | 0.058 | 0.335 | 0.454 | 0.689 |
| (0.083, 0.4, 0.5) | −1.158 | −0.207 | −0.054 | 0.058 | 0.334 | 0.454 | 0.689 |
| (−0.083, 0.4, 0.5) | −1.159 | −0.207 | −0.054 | 0.058 | 0.335 | 0.453 | 0.688 |
| (0, 0.5, 0) | −0.736 | −0.680 | −0.269 | −0.062 | 0.286 | 0.432 | 0.735 |
| (0.5, 0.1, 0) | 0.063 | 0.290 | 0.421 | 0.592 | 0.658 | 0.817 | 0.869 |
| (0.5, 0.1, 0.25) | 0.063 | 0.292 | 0.420 | 0.591 | 0.657 | 0.815 | 0.869 |
| (0, 0.5, 0.25) | −0.736 | −0.680 | −0.269 | −0.063 | 0.285 | 0.432 | 0.735 |
| (0.5, −0.1, 0.25) | 0.063 | 0.291 | 0.421 | 0.591 | 0.658 | 0.816 | 0.870 |
| (0.5, 0.1, 0.5) | 0.063 | 0.293 | 0.420 | 0.590 | 0.657 | 0.814 | 0.870 |
| (0, 0.5, 0.5) | −0.736 | −0.680 | −0.269 | −0.063 | 0.285 | 0.431 | 0.735 |
| (0.417, 0.1, 0) | 0.064 | 0.263 | 0.427 | 0.620 | 0.719 | 0.769 | 0.855 |
| (−0.417, 0.1, 0) | 0.064 | 0.263 | 0.427 | 0.621 | 0.719 | 0.769 | 0.855 |
| (0.417, 0.1, 0.25) | 0.064 | 0.263 | 0.428 | 0.618 | 0.719 | 0.767 | 0.855 |
| (−0.417, 0.1, 0.25) | 0.064 | 0.264 | 0.427 | 0.619 | 0.719 | 0.769 | 0.855 |
| (0.417, −0.1, 0.25) | 0.064 | 0.264 | 0.427 | 0.619 | 0.719 | 0.768 | 0.855 |
| (−0.417, −0.1, 0.25) | 0.064 | 0.264 | 0.427 | 0.619 | 0.719 | 0.769 | 0.855 |

For the density VASP printed:

```
       N       E                     dE             d eps       ncg     rms          rms(c)
DAV:   1    -0.409548237963E+03   -0.40955E+03   -0.19956E+01 20352   0.800E+01    0.719E+00
DAV:   2    -0.410321312101E+03   -0.77307E+00   -0.84932E+01 19632   0.377E+01    0.615E+00
DAV:   3    -0.406940787241E+03    0.33805E+01   -0.29521E+00 21496   0.143E+01    0.331E+00
DAV:   4    -0.406453066383E+03    0.48772E+00   -0.71463E-01 21496   0.891E+00    0.231E+00
DAV:   5    -0.406088396943E+03    0.36467E+00   -0.90990E-01 21424   0.239E+01    0.585E-01
DAV:   6    -0.406122128836E+03   -0.33732E-01   -0.39537E-01 21320   0.328E+00    0.524E-01
DAV:   7    -0.406140551242E+03   -0.18422E-01   -0.14948E-01 20976   0.481E+00    0.631E-01
DAV:   8    -0.406118551774E+03    0.21999E-01   -0.74231E-02 21176   0.438E+00    0.136E-01
DAV:   9    -0.406120435584E+03   -0.18838E-02   -0.85763E-03 20968   0.584E-01    0.140E-01
DAV:  10    -0.406119544107E+03    0.89148E-03   -0.32411E-03 16832   0.674E-01    0.667E-02
DAV:  11    -0.406119447201E+03    0.96906E-04   -0.10812E-03 13920   0.392E-01    0.398E-02
DAV:  12    -0.406119469401E+03   -0.22200E-04   -0.42598E-04 13856   0.324E-01    0.551E-02
DAV:  13    -0.406119309857E+03    0.15954E-03   -0.58039E-04 12272   0.321E-01    0.114E-02
DAV:  14    -0.406119317034E+03   -0.71769E-05   -0.79146E-05 11984   0.130E-01
   1 F= -.40611932E+03 E0= -.40609507E+03  d E =-.484995E-01
```

### The Fermi surface

Counting the electrons on the fine mesh at 300 K puts the Fermi level −7 meV from VASP's. The sheets are:

| Band | Share of the zone filled | States per eV and cell | Speed (10⁶ m/s) | Width (eV) |
| --- | --- | --- | --- | --- |
| 106 | 0.562 | 2.63 | 0.32 | 1.39 |
| 107 | 0.300 | 1.52 | 0.62 | 1.03 |
| 108 | 0.108 | 1.07 | 0.39 | 0.77 |
| 109 | 0.030 | 0.970 | 0.19 | 0.69 |

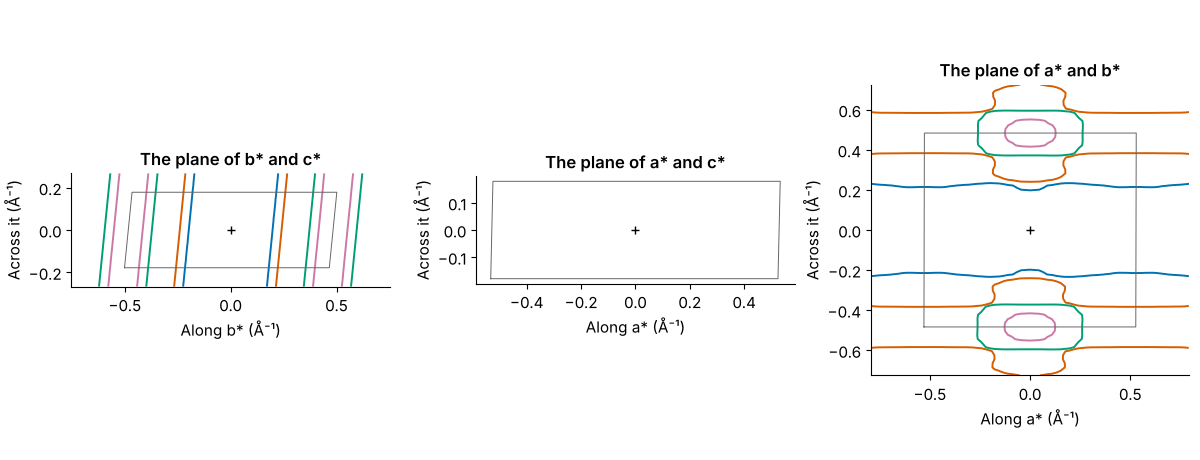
The Fermi surface of Sc5Sb2H21 (S19), cut by three planes through Γ, which the cross marks. The grey outline is one cell of the reciprocal lattice, whose a*, b* and c* lie along the Cartesian directions (1.00, 0.00, 0.02), (0.00, 1.00, 0.10) and (0.00, 0.00, 1.00). No sheet crosses a plane that is empty. Colours tell the bands apart.

### Conduction

With one time τ between collisions, σ/τ = e² ∑ vv (−∂f/∂E) over a unit volume. At 300 K, in 10¹⁹ S/(m s), it is:

```
    1.792    -0.003    -0.002
   -0.003    22.928    -0.007
   -0.002    -0.007     0.000
```

Each principal value gives a plasma energy ħ√(σ/τε₀). With one free path λ instead, σ/λ is the same sum with each term over its speed. In 10¹⁴ S/m² it is:

```
    0.743    -0.001    -0.001
   -0.001     4.083    -0.001
   -0.001    -0.001     0.000
```

4 bands cross the Fermi level, with 0.11 states per eV and atom and a root mean square speed of 0.41×10⁶ m/s. The unscreened plasma energies along the principal axes are 0.014, 0.94 and 3.3 eV. The product of the resistivity and the free path is 62×10⁻¹⁶ Ω m², the inverse of the mean σ/λ, which is for grains side by side.

| T (K) | Fermi level (meV) | States per eV and atom | σ/τ (S/(m s)) | σ/τ on the coarser mesh | S (μV/K) | S on the coarser mesh |
| --- | --- | --- | --- | --- | --- | --- |
| 300 | −7 | 0.110 | 8.24×10¹⁹ | 5.27×10¹⁹ | +9.8 | −4.4 |
| 600 | −23 | 0.102 | 8.25×10¹⁹ | 5.10×10¹⁹ | +23.4 | −2.2 |
| 900 | −45 | 0.0953 | 8.57×10¹⁹ | 4.95×10¹⁹ | +32.4 | +1.6 |

### Limits

The crystal conducts over twenty times worse along (0.00, 0.00, 1.00) than across it, so band transport hardly applies that way. A mesh twice as coarse, on the same density, changes the mean σ/τ by 36%, and a Fourier series smooths the places where bands cross. Spin–orbit coupling is left out. The time between collisions wasn't calculated, since that needs the coupling to phonons, so no resistivity is predicted. One time for all carriers often gives a metal's Seebeck coefficient the wrong sign.
